# Simulated properties of KRbTa3AuO9, polymorph S45

The nominal charges in KRbTa3AuO9 are K +1, Rb +1, Ta +5, Au +1 and O -2. A structure search gave the polymorphs and their orderings their names. “The learned potential” is the interatomic potential of that search. Our DFT code, like VASP, is a plane-wave DFT code. These logs supplement a report on the compound, whose other calculations supply the inputs that aren't derived here.

S45, an ordered state, as relaxed in r²SCAN+rVV10 with no U, in fractional coordinates:
P-1; a 9.639, b 9.833, c 11.453, α 100.0, β 91.4, γ 117.6
K 2i 0.916 0.320 0.814
K 2i 0.577 0.982 0.756
Rb 2i 0.759 0.012 0.503
Rb 2i 0.426 0.345 0.848
Ta 2i 0.902 0.304 0.298
Ta 2i 0.687 0.362 0.567
Ta 2i 0.979 0.968 0.768
Ta 2i 0.235 0.965 0.966
Ta 2i 0.437 0.370 0.363
Ta 2i 0.340 0.696 0.904
Au 2i 0.182 0.292 0.605
Au 2i 0.845 0.627 0.938
O 2i 0.019 0.129 0.686
O 2i 0.664 0.209 0.644
O 2i 0.350 0.451 0.525
O 2i 0.302 0.865 0.821
O 2i 0.932 0.136 0.342
O 2i 0.512 0.752 0.541
O 2i 0.736 0.201 0.973
O 2i 0.145 0.572 0.800
O 2i 0.899 0.527 0.640
O 2i 0.869 0.022 0.896
O 2i 0.764 0.808 0.690
O 2i 0.787 0.312 0.425
O 2i 0.687 0.464 0.018
O 2i 0.008 0.788 0.858
O 2i 0.596 0.465 0.678
O 2i 0.177 0.083 0.875
O 2i 0.562 0.867 0.976
O 2i 0.542 0.343 0.231
Rb has 4 or 5 O at 2.59–3.18 Å (uncounted ones from 3.12); K has 4 or 8 O at 2.48–3.04 Å (uncounted ones from 3.07); Ta has 5 or 6 O at 1.80–2.31 Å, not counting any longer bonds; Au has 2 O at 2.01–2.04 Å.
By those neighbours, the Rb polyhedra share edges with one another and form isolated groups; the K polyhedra share edges with one another and form isolated groups; the Ta polyhedra share corners and edges with one another and form sheets; no two Au share an anion. All the bonds between cations and anions together form a three-dimensional network.

A calculation below may use another cell or other axes, or relax the structure again.

## Charges and bonding of KRbTa3AuO9 in polymorph S45

It is one ordered structure, in space group P-1.

Bader's analysis divides space at the surfaces across which the electron density has no gradient, so that each nucleus has a basin. The basins were found in the density of all electrons, rebuilt from the projector-augmented waves, with the weights of Yu and Trinkle in critic2. The smooth valence density was then added up in them, since a grid can't resolve the cusps at the nuclei.

The cell has 60 atoms, and these vectors in Å, which fix the axes x, y and z and all fractional coordinates: a₁ = (9.6390, 0.0142, -0.0095); a₂ = (-4.5727, 8.7053, -0.0012); a₃ = (-0.2641, -2.3776, 11.2000). The density is that of r²SCAN+rVV10 in VASP at 600 eV, on a 2×2×2 mesh of k-points, and is tabulated on a grid of 144×144×180 points.

```
       N       E                     dE             d eps       ncg     rms          rms(c)
DAV:   1    -0.127008137080E+04   -0.12701E+04   -0.25219E+01  7848   0.175E+01    0.171E+02
DAV:   2    -0.126906269109E+04    0.10187E+01   -0.42355E+00  9360   0.109E+01    0.975E+01
DAV:   3    -0.126906225237E+04    0.43872E-03   -0.10719E+00  9592   0.465E+00    0.114E+01
DAV:   4    -0.126904375053E+04    0.18502E-01   -0.22559E-01  9680   0.197E+00    0.898E+00
DAV:   5    -0.126904145160E+04    0.22989E-02   -0.61229E-02 10032   0.110E+00    0.701E+00
DAV:   6    -0.126903875884E+04    0.26928E-02   -0.42223E-02  9504   0.874E-01    0.168E+00
DAV:   7    -0.126903850524E+04    0.25360E-03   -0.88118E-03 10088   0.395E-01    0.162E+00
DAV:   8    -0.126903872153E+04   -0.21629E-03   -0.21731E-03 10016   0.171E-01    0.140E+00
DAV:   9    -0.126903866235E+04    0.59183E-04   -0.11479E-03 10112   0.158E-01    0.362E-01
DAV:  10    -0.126903869473E+04   -0.32388E-04   -0.35506E-04  9304   0.817E-02    0.109E-01
DAV:  11    -0.126903869535E+04   -0.61535E-06   -0.72373E-05  5120   0.433E-02
   1 F= -.12690387E+04 E0= -.12690387E+04  d E =-.767822E-53
```

This is critic2's table, with the atoms in order of atomic number. Volumes are in bohr³, each of 0.14818 Å³. The last column has the valence electrons in each basin, and the columns cp, ncp and mult, which label the sites, aren't used. Nor are Pop and Lap, the sums of the whole density and its Laplacian, which the cusps spoil.

```
* Integrated atomic properties
# Integrable properties 1 to 4
# Id   cp   ncp   Name  Z   mult     Volume            Pop             Lap          electrons
  1    1    1      O    8   --   1.02906453E+02  9.10398800E+00  3.63014610E-01  7.12939923E+00
  2    2    2      O    8   --   1.32827747E+02  9.18340233E+00  4.81140755E+00  7.17998116E+00
  3    3    3      O    8   --   7.98504968E+01  9.20097214E+00  2.90081058E+00  7.22425476E+00
  4    4    4      O    8   --   9.40866861E+01  9.31673632E+00 -4.74041507E+00  7.31991875E+00
  5    5    5      O    8   --   9.65561747E+01  9.20011604E+00  8.19528798E+00  7.22258106E+00
  6    6    6      O    8   --   9.46970464E+01  9.22166652E+00  2.69633860E+00  7.24653765E+00
  7    7    7      O    8   --   9.84197882E+01  9.38081597E+00  6.57287536E+01  7.24720675E+00
  8    8    8      O    8   --   9.53593390E+01  9.22277558E+00  1.81748443E+00  7.22052383E+00
  9    9    9      O    8   --   1.07199371E+02  9.19354931E+00 -1.73786778E+01  7.20458641E+00
  10   10   10     O    8   --   1.00692958E+02  9.28894124E+00  3.26578458E+01  7.23208126E+00
  11   11   11     O    8   --   1.00719498E+02  9.26004561E+00  2.38744669E+00  7.22254213E+00
  12   12   12     O    8   --   1.09092442E+02  9.20421487E+00  1.82235931E+01  7.20983783E+00
  13   13   2      O    8   --   1.32827747E+02  9.18340233E+00  4.81140754E+00  7.17998116E+00
  14   14   1      O    8   --   1.02906453E+02  9.10398800E+00  3.63014613E-01  7.12939923E+00
  15   15   4      O    8   --   9.40866861E+01  9.31673632E+00 -4.74041506E+00  7.31991875E+00
  16   16   3      O    8   --   7.98504968E+01  9.20097214E+00  2.90081058E+00  7.22425476E+00
  17   17   7      O    8   --   9.84197882E+01  9.38081597E+00  6.57287536E+01  7.24720675E+00
  18   18   8      O    8   --   9.53593390E+01  9.22277558E+00  1.81748443E+00  7.22052383E+00
  19   19   5      O    8   --   9.65561747E+01  9.20011604E+00  8.19528799E+00  7.22258106E+00
  20   20   6      O    8   --   9.46970464E+01  9.22166652E+00  2.69633861E+00  7.24653765E+00
  21   21   11     O    8   --   1.00719498E+02  9.26004561E+00  2.38744670E+00  7.22254213E+00
  22   22   12     O    8   --   1.09092442E+02  9.20421487E+00  1.82235931E+01  7.20983783E+00
  23   23   9      O    8   --   1.07199371E+02  9.19354931E+00 -1.73786779E+01  7.20458641E+00
  24   24   10     O    8   --   1.00692958E+02  9.28894124E+00  3.26578459E+01  7.23208126E+00
  25   25   13     O    8   --   9.97454054E+01  9.15471506E+00 -1.10777908E+00  7.12130552E+00
  26   26   13     O    8   --   9.97454054E+01  9.15471506E+00 -1.10777908E+00  7.12130552E+00
  27   27   14     O    8   --   7.97923506E+01  9.20892117E+00 -2.21133024E+01  7.22969276E+00
  28   28   14     O    8   --   7.97923506E+01  9.20892117E+00 -2.21133024E+01  7.22969276E+00
  29   29   15     O    8   --   9.59588669E+01  9.32940783E+00  5.96976579E+00  7.22368501E+00
  30   30   16     O    8   --   9.76494960E+01  9.19592178E+00 -8.52294310E-01  7.21638734E+00
  31   31   15     O    8   --   9.59588669E+01  9.32940783E+00  5.96976579E+00  7.22368501E+00
  32   32   16     O    8   --   9.76494960E+01  9.19592178E+00 -8.52294296E-01  7.21638734E+00
  33   33   17     O    8   --   1.04637806E+02  9.25814945E+00  1.31776034E+01  7.22377966E+00
  34   34   18     O    8   --   1.02600478E+02  9.21135395E+00 -4.49284825E+00  7.22435484E+00
  35   35   17     O    8   --   1.04637806E+02  9.25814945E+00  1.31776034E+01  7.22377966E+00
  36   36   18     O    8   --   1.02600478E+02  9.21135395E+00 -4.49284824E+00  7.22435484E+00
  37   37   19     K    19  --   1.26503332E+02  1.80205495E+01 -1.36142593E+00  8.14922943E+00
  38   38   20     K    19  --   1.27504657E+02  1.80488899E+01 -6.77073258E+00  8.14422646E+00
  39   39   19     K    19  --   1.26503332E+02  1.80205495E+01 -1.36142593E+00  8.14922943E+00
  40   40   20     K    19  --   1.27504657E+02  1.80488899E+01 -6.77073261E+00  8.14422646E+00
  41   41   21     Rb   37  --   1.70744011E+02  3.46156173E+01 -9.93320102E+00  8.14158410E+00
  42   42   21     Rb   37  --   1.70744011E+02  3.46156173E+01 -9.93320100E+00  8.14158410E+00
  43   43   22     Rb   37  --   1.72808284E+02  3.46636958E+01  2.97954556E+00  8.13882473E+00
  44   44   22     Rb   37  --   1.72808284E+02  3.46636958E+01  2.97954555E+00  8.13882473E+00
  45   45   23     Ta   73  --   6.45779095E+01  7.03700332E+01 -1.10377769E+01  1.00545741E+01
  46   46   23     Ta   73  --   6.45779095E+01  7.03700332E+01 -1.10377769E+01  1.00545741E+01
  47   47   24     Ta   73  --   6.61330863E+01  8.61976175E+01 -1.68429296E+01  1.00879501E+01
  48   48   25     Ta   73  --   6.49746499E+01  6.94117983E+01  3.53001367E+00  1.00555890E+01
  49   49   26     Ta   73  --   6.38597498E+01  1.56157727E+02 -4.43138640E+01  1.00573538E+01
  50   50   27     Ta   73  --   6.40883340E+01  6.79466540E+01 -2.67190878E+00  1.00611634E+01
  51   51   25     Ta   73  --   6.49746499E+01  6.94117983E+01  3.53001367E+00  1.00555890E+01
  52   52   24     Ta   73  --   6.61330863E+01  8.61976175E+01 -1.68429296E+01  1.00879501E+01
  53   53   27     Ta   73  --   6.40883340E+01  6.79466540E+01 -2.67190878E+00  1.00611634E+01
  54   54   26     Ta   73  --   6.38597498E+01  1.56157727E+02 -4.43138640E+01  1.00573538E+01
  55   55   28     Ta   73  --   6.47818423E+01  6.96202030E+01 -2.29268058E+01  1.00731060E+01
  56   56   28     Ta   73  --   6.47818423E+01  6.96202030E+01 -2.29268058E+01  1.00731060E+01
  57   57   29     Au   79  --   1.94572485E+02  1.02188663E+02  2.00549810E+01  1.85678423E+01
  58   58   29     Au   79  --   1.94572485E+02  1.02188663E+02  2.00549810E+01  1.85678423E+01
  59   59   30     Au   79  --   1.99612197E+02  7.39022075E+01 -1.89499310E+01  1.85699024E+01
  60   60   30     Au   79  --   1.99612197E+02  7.39022075E+01 -1.89499310E+01  1.85699024E+01
------------------------------------------------------------------------------------------------
  Sum                            6.34590588E+03  1.93455870E+03  9.04769593E-11  5.20000004E+02
```

critic2 took 17.6 s, reading the grids included, with 16 threads (AMD EPYC).

The basins hold 520.000 of the cell's 520 valence electrons, and fill 940.37 of its 940.37 Å³. An atom's charge is the valence count that the calculation gives it, less the electrons N in its basin. Its radius is that of a sphere of the basin's volume.

| Site | Atoms | Fractional position | Valence | N | Charge (e) | Volume (Å³) | Radius (Å) |
| --- | --- | --- | --- | --- | --- | --- | --- |
| K1 | 2 | 0.916 0.320 0.814 | 9 | 8.149 | +0.851 | 18.75 | 1.65 |
| K2 | 2 | 0.577 0.982 0.756 | 9 | 8.144 | +0.856 | 18.89 | 1.65 |
| Rb1 | 2 | 0.759 0.012 0.503 | 9 | 8.142 | +0.858 | 25.30 | 1.82 |
| Rb2 | 2 | 0.425 0.345 0.848 | 9 | 8.139 | +0.861 | 25.61 | 1.83 |
| Ta1 | 2 | 0.902 0.304 0.298 | 13 | 10.055 | +2.945 | 9.57 | 1.32 |
| Ta2 | 2 | 0.687 0.362 0.567 | 13 | 10.088 | +2.912 | 9.80 | 1.33 |
| Ta3 | 2 | 0.979 0.968 0.768 | 13 | 10.056 | +2.944 | 9.63 | 1.32 |
| Ta4 | 2 | 0.235 0.965 0.966 | 13 | 10.057 | +2.943 | 9.46 | 1.31 |
| Ta5 | 2 | 0.437 0.370 0.363 | 13 | 10.061 | +2.939 | 9.50 | 1.31 |
| Ta6 | 2 | 0.340 0.696 0.904 | 13 | 10.073 | +2.927 | 9.60 | 1.32 |
| Au1 | 2 | 0.182 0.292 0.605 | 19 | 18.568 | +0.432 | 28.83 | 1.90 |
| Au2 | 2 | 0.845 0.627 0.938 | 19 | 18.570 | +0.430 | 29.58 | 1.92 |
| O1 | 2 | 0.019 0.129 0.686 | 6 | 7.129 | -1.129 | 15.25 | 1.54 |
| O2 | 2 | 0.664 0.209 0.644 | 6 | 7.180 | -1.180 | 19.68 | 1.67 |
| O3 | 2 | 0.350 0.451 0.525 | 6 | 7.224 | -1.224 | 11.83 | 1.41 |
| O4 | 2 | 0.302 0.865 0.821 | 6 | 7.320 | -1.320 | 13.94 | 1.49 |
| O5 | 2 | 0.932 0.136 0.342 | 6 | 7.223 | -1.223 | 14.31 | 1.51 |
| O6 | 2 | 0.512 0.752 0.541 | 6 | 7.247 | -1.247 | 14.03 | 1.50 |
| O7 | 2 | 0.736 0.201 0.973 | 6 | 7.247 | -1.247 | 14.58 | 1.52 |
| O8 | 2 | 0.145 0.572 0.800 | 6 | 7.221 | -1.221 | 14.13 | 1.50 |
| O9 | 2 | 0.899 0.527 0.640 | 6 | 7.205 | -1.205 | 15.89 | 1.56 |
| O10 | 2 | 0.869 0.022 0.896 | 6 | 7.232 | -1.232 | 14.92 | 1.53 |
| O11 | 2 | 0.764 0.808 0.690 | 6 | 7.223 | -1.223 | 14.93 | 1.53 |
| O12 | 2 | 0.787 0.312 0.425 | 6 | 7.210 | -1.210 | 16.17 | 1.57 |
| O13 | 2 | 0.687 0.464 0.018 | 6 | 7.121 | -1.121 | 14.78 | 1.52 |
| O14 | 2 | 0.008 0.788 0.858 | 6 | 7.230 | -1.230 | 11.82 | 1.41 |
| O15 | 2 | 0.596 0.465 0.678 | 6 | 7.224 | -1.224 | 14.22 | 1.50 |
| O16 | 2 | 0.177 0.083 0.875 | 6 | 7.216 | -1.216 | 14.47 | 1.51 |
| O17 | 2 | 0.562 0.867 0.976 | 6 | 7.224 | -1.224 | 15.51 | 1.55 |
| O18 | 2 | 0.542 0.343 0.231 | 6 | 7.224 | -1.224 | 15.20 | 1.54 |

For an error bar the charges were found again in r²SCAN with lighter settings: 500 eV, a 1×1×1 mesh, a grid of 120×120×144 points and no rVV10.

```
* Integrated atomic properties
# Integrable properties 1 to 4
# Id   cp   ncp   Name  Z   mult     Volume            Pop             Lap          electrons
  1    1    1      O    8   --   1.02748270E+02  9.11222732E+00  1.05362291E+00  7.12881306E+00
  2    2    2      O    8   --   1.32594852E+02  9.15541300E+00 -2.21237064E+00  7.17733046E+00
  3    3    3      O    8   --   7.98349904E+01  9.24265750E+00 -1.31846959E+00  7.22590664E+00
  4    4    4      O    8   --   9.39673217E+01  9.29583829E+00 -2.19351754E+00  7.32047114E+00
  5    5    5      O    8   --   9.63061843E+01  9.20634691E+00 -8.94880842E+00  7.22015826E+00
  6    6    6      O    8   --   9.46298995E+01  9.28938847E+00 -2.02179806E+00  7.24543473E+00
  7    7    7      O    8   --   9.82602792E+01  9.37040511E+00  5.06762923E+00  7.24553458E+00
  8    8    8      O    8   --   9.53844115E+01  9.19870431E+00 -3.94531642E+00  7.22004330E+00
  9    9    9      O    8   --   1.07155879E+02  9.25645793E+00 -2.69244750E+00  7.20275196E+00
  10   10   10     O    8   --   1.00587660E+02  9.21922747E+00  1.12000626E+01  7.23047830E+00
  11   11   11     O    8   --   1.00698810E+02  9.20744322E+00  1.79457995E+00  7.22146196E+00
  12   12   12     O    8   --   1.08801204E+02  9.18333575E+00 -5.67461268E+00  7.20744975E+00
  13   13   2      O    8   --   1.32594852E+02  9.15541300E+00 -2.21237064E+00  7.17733046E+00
  14   14   1      O    8   --   1.02748270E+02  9.11222732E+00  1.05362291E+00  7.12881306E+00
  15   15   4      O    8   --   9.39673217E+01  9.29583829E+00 -2.19351754E+00  7.32047114E+00
  16   16   3      O    8   --   7.98349904E+01  9.24265750E+00 -1.31846959E+00  7.22590664E+00
  17   17   7      O    8   --   9.82602792E+01  9.37040511E+00  5.06762923E+00  7.24553458E+00
  18   18   8      O    8   --   9.53844115E+01  9.19870431E+00 -3.94531642E+00  7.22004330E+00
  19   19   5      O    8   --   9.63061843E+01  9.20634691E+00 -8.94880842E+00  7.22015826E+00
  20   20   6      O    8   --   9.46298995E+01  9.28938847E+00 -2.02179806E+00  7.24543473E+00
  21   21   11     O    8   --   1.00698810E+02  9.20744322E+00  1.79457995E+00  7.22146196E+00
  22   22   12     O    8   --   1.08801204E+02  9.18333575E+00 -5.67461268E+00  7.20744975E+00
  23   23   9      O    8   --   1.07155879E+02  9.25645793E+00 -2.69244750E+00  7.20275196E+00
  24   24   10     O    8   --   1.00587660E+02  9.21922747E+00  1.12000626E+01  7.23047830E+00
  25   25   13     O    8   --   9.96294723E+01  9.06397104E+00  4.98975444E+00  7.12063630E+00
  26   26   13     O    8   --   9.96294723E+01  9.06397104E+00  4.98975444E+00  7.12063630E+00
  27   27   14     O    8   --   7.97693105E+01  9.17999394E+00 -3.16310215E+00  7.23196121E+00
  28   28   14     O    8   --   7.97693105E+01  9.17999394E+00 -3.16310215E+00  7.23196121E+00
  29   29   15     O    8   --   9.58338683E+01  9.17067573E+00 -1.03276582E+01  7.22193161E+00
  30   30   16     O    8   --   9.76482341E+01  9.28373102E+00  2.78889790E-01  7.21562668E+00
  31   31   15     O    8   --   9.58338683E+01  9.17067573E+00 -1.03276582E+01  7.22193161E+00
  32   32   16     O    8   --   9.76482341E+01  9.28373102E+00  2.78889791E-01  7.21562668E+00
  33   33   17     O    8   --   1.04600881E+02  9.16764354E+00 -5.48081172E+00  7.22266916E+00
  34   34   18     O    8   --   1.02462081E+02  9.34030950E+00 -5.13618877E+00  7.22299977E+00
  35   35   17     O    8   --   1.04600881E+02  9.16764354E+00 -5.48081172E+00  7.22266916E+00
  36   36   18     O    8   --   1.02462081E+02  9.34030950E+00 -5.13618877E+00  7.22299977E+00
  37   37   19     K    19  --   1.26677164E+02  1.76679147E+01 -4.98836776E-01  8.14849476E+00
  38   38   20     K    19  --   1.27496562E+02  1.83659915E+01 -4.37106100E-01  8.14262632E+00
  39   39   19     K    19  --   1.26677164E+02  1.76679147E+01 -4.98836775E-01  8.14849476E+00
  40   40   20     K    19  --   1.27496562E+02  1.83659915E+01 -4.37106100E-01  8.14262632E+00
  41   41   21     Rb   37  --   1.71162371E+02  3.45220464E+01 -4.69107748E+00  8.14084025E+00
  42   42   21     Rb   37  --   1.71162371E+02  3.45220464E+01 -4.69107748E+00  8.14084025E+00
  43   43   22     Rb   37  --   1.72986207E+02  3.52465420E+01  5.47147830E-01  8.13793820E+00
  44   44   22     Rb   37  --   1.72986207E+02  3.52465420E+01  5.47147831E-01  8.13793820E+00
  45   45   23     Ta   73  --   6.48106581E+01  6.78238650E+01  9.76943468E+00  1.00587832E+01
  46   46   23     Ta   73  --   6.48106581E+01  6.78238650E+01  9.76943468E+00  1.00587832E+01
  47   47   24     Ta   73  --   6.64273868E+01  6.39895820E+01  9.64294968E-01  1.00937332E+01
  48   48   25     Ta   73  --   6.52711836E+01  6.33489961E+01 -2.23980855E+00  1.00604981E+01
  49   49   26     Ta   73  --   6.40358932E+01  6.75174365E+01 -8.48271556E+00  1.00611213E+01
  50   50   27     Ta   73  --   6.43550594E+01  6.52539568E+01  1.18151266E+01  1.00656042E+01
  51   51   25     Ta   73  --   6.52711836E+01  6.33489961E+01 -2.23980855E+00  1.00604981E+01
  52   52   24     Ta   73  --   6.64273868E+01  6.39895820E+01  9.64294968E-01  1.00937332E+01
  53   53   27     Ta   73  --   6.43550594E+01  6.52539568E+01  1.18151266E+01  1.00656042E+01
  54   54   26     Ta   73  --   6.40358932E+01  6.75174365E+01 -8.48271556E+00  1.00611213E+01
  55   55   28     Ta   73  --   6.50363545E+01  6.53340574E+01  9.14701807E-01  1.00772949E+01
  56   56   28     Ta   73  --   6.50363545E+01  6.53340574E+01  9.14701807E-01  1.00772949E+01
  57   57   29     Au   79  --   1.94334610E+02  8.57657549E+01  1.84176325E+01  1.85642385E+01
  58   58   29     Au   79  --   1.94334610E+02  8.57657549E+01  1.84176325E+01  1.85642385E+01
  59   59   30     Au   79  --   1.99445883E+02  8.21020635E+01  2.65176895E+00  1.85671679E+01
  60   60   30     Au   79  --   1.99445883E+02  8.21020635E+01  2.65176896E+00  1.85671679E+01
------------------------------------------------------------------------------------------------
  Sum                            6.34590588E+03  1.66576395E+03  1.97468708E-11  5.19999999E+02
```

critic2 took 11.4 s, reading the grids included, with 16 threads (Intel(R) Xeon(R) Processor @ 2.80GHz).

Then they were found with those settings in the hybrid HSE06.

```
       N       E                     dE             d eps       ncg     rms          rms(c)
DAV:   1    -0.624692545221E+03   -0.62469E+03   -0.14799E+01   848   0.147E+01    0.282E+02
DAV:   2    -0.624897177677E+03   -0.20463E+00   -0.19643E+00  1168   0.507E+00    0.342E+02
DAV:   3    -0.624869023353E+03    0.28154E-01   -0.27490E-01  1152   0.210E+00    0.322E+02
DAV:   4    -0.624863405806E+03    0.56175E-02   -0.65899E-02  1072   0.872E-01    0.268E+02
DAV:   5    -0.624867489826E+03   -0.40840E-02   -0.25316E-02   912   0.501E-01    0.220E+02
DAV:   6    -0.624872377201E+03   -0.48874E-02   -0.10774E-02   752   0.348E-01    0.175E+02
DAV:   7    -0.624876242169E+03   -0.38650E-02   -0.53254E-03   608   0.329E-01    0.139E+02
DAV:   8    -0.624879055032E+03   -0.28129E-02   -0.37254E-03   544   0.286E-01    0.109E+02
DAV:   9    -0.624881107170E+03   -0.20521E-02   -0.39028E-03   528   0.311E-01    0.884E+01
DAV:  10    -0.624882453246E+03   -0.13461E-02   -0.20511E-03   432   0.253E-01    0.704E+01
DAV:  11    -0.624883512943E+03   -0.10597E-02   -0.31861E-03   448   0.261E-01    0.587E+01
DAV:  12    -0.624884219423E+03   -0.70648E-03   -0.98482E-04   400   0.217E-01    0.451E+01
DAV:  13    -0.624884668236E+03   -0.44881E-03   -0.87795E-04   400   0.228E-01    0.351E+01
DAV:  14    -0.624884975384E+03   -0.30715E-03   -0.78690E-04   368   0.215E-01
   1 F= -.62488498E+03 E0= -.62488498E+03  d E =-.254108E-68
```

```
* Integrated atomic properties
# Integrable properties 1 to 4
# Id   cp   ncp   Name  Z   mult     Volume            Pop             Lap          electrons
  1    1    1      O    8   --   1.03251439E+02  9.13270850E+00  1.17168934E+00  7.14892168E+00
  2    2    2      O    8   --   1.32770796E+02  9.17098721E+00 -3.21983188E+00  7.19281818E+00
  3    3    3      O    8   --   8.01173948E+01  9.26421650E+00 -7.56998019E-01  7.24711685E+00
  4    4    4      O    8   --   9.39207479E+01  9.31180533E+00 -2.05432878E+00  7.33613283E+00
  5    5    5      O    8   --   9.65107699E+01  9.22540561E+00 -8.40850871E+00  7.23898409E+00
  6    6    6      O    8   --   9.47111976E+01  9.30722317E+00 -1.92048142E+00  7.26291296E+00
  7    7    7      O    8   --   9.83912087E+01  9.38788620E+00  5.68923416E+00  7.26288634E+00
  8    8    8      O    8   --   9.56925329E+01  9.21810919E+00 -2.98308204E+00  7.23922514E+00
  9    9    9      O    8   --   1.07508071E+02  9.27538621E+00 -2.44489478E+00  7.22149867E+00
  10   10   10     O    8   --   1.00829834E+02  9.23791773E+00  9.32405719E+00  7.24888663E+00
  11   11   11     O    8   --   1.00958542E+02  9.22637375E+00  1.91512832E+00  7.24007179E+00
  12   12   12     O    8   --   1.09017927E+02  9.20140715E+00 -8.61732518E+00  7.22528588E+00
  13   13   2      O    8   --   1.32770856E+02  9.17098763E+00 -3.21975753E+00  7.19281914E+00
  14   14   1      O    8   --   1.03251404E+02  9.13270847E+00  1.17172420E+00  7.14892158E+00
  15   15   4      O    8   --   9.39207180E+01  9.31180401E+00 -2.05433608E+00  7.33613218E+00
  16   16   3      O    8   --   8.01173935E+01  9.26421312E+00 -7.57027098E-01  7.24711617E+00
  17   17   7      O    8   --   9.83912111E+01  9.38788549E+00  5.68925294E+00  7.26288617E+00
  18   18   8      O    8   --   9.56925250E+01  9.21810884E+00 -2.98309160E+00  7.23922460E+00
  19   19   5      O    8   --   9.65107263E+01  9.22540627E+00 -8.40835605E+00  7.23898495E+00
  20   20   6      O    8   --   9.47111931E+01  9.30722415E+00 -1.92051168E+00  7.26291371E+00
  21   21   11     O    8   --   1.00958557E+02  9.22637358E+00  1.91502372E+00  7.24007142E+00
  22   22   12     O    8   --   1.09017941E+02  9.20140759E+00 -8.61763243E+00  7.22528629E+00
  23   23   9      O    8   --   1.07508086E+02  9.27538551E+00 -2.44480294E+00  7.22149849E+00
  24   24   10     O    8   --   1.00829887E+02  9.23791835E+00  9.32404449E+00  7.24888674E+00
  25   25   13     O    8   --   1.00120934E+02  9.08471542E+00  4.69794056E+00  7.14097813E+00
  26   26   13     O    8   --   1.00120908E+02  9.08471559E+00  4.69834131E+00  7.14097837E+00
  27   27   14     O    8   --   8.00429736E+01  9.20149669E+00 -3.35166647E+00  7.25314613E+00
  28   28   14     O    8   --   8.00429769E+01  9.20149483E+00 -3.35150807E+00  7.25314607E+00
  29   29   15     O    8   --   9.60973130E+01  9.19031326E+00 -9.64220774E+00  7.24122487E+00
  30   30   16     O    8   --   9.78663750E+01  9.30312739E+00  5.45541694E-01  7.23479766E+00
  31   31   15     O    8   --   9.60973264E+01  9.19031425E+00 -9.64209635E+00  7.24122567E+00
  32   32   16     O    8   --   9.78663987E+01  9.30312870E+00  5.45554013E-01  7.23479828E+00
  33   33   17     O    8   --   1.04780317E+02  9.18529793E+00 -5.61502918E+00  7.24004528E+00
  34   34   18     O    8   --   1.02764248E+02  9.35943681E+00 -5.47758222E+00  7.24189773E+00
  35   35   17     O    8   --   1.04780353E+02  9.18529723E+00 -5.61492032E+00  7.24004522E+00
  36   36   18     O    8   --   1.02764198E+02  9.35943700E+00 -5.47714022E+00  7.24189699E+00
  37   37   19     K    19  --   1.26956121E+02  1.76645089E+01 -3.07212469E-03  8.14572928E+00
  38   38   20     K    19  --   1.27604069E+02  1.83627467E+01 -5.44323689E-01  8.13947567E+00
  39   39   19     K    19  --   1.26956133E+02  1.76645078E+01 -3.09874936E-03  8.14572971E+00
  40   40   20     K    19  --   1.27604128E+02  1.83627469E+01 -5.44315322E-01  8.13947572E+00
  41   41   21     Rb   37  --   1.71519809E+02  3.45195873E+01 -5.71603987E+00  8.13850921E+00
  42   42   21     Rb   37  --   1.71519868E+02  3.45195864E+01 -5.71597247E+00  8.13850971E+00
  43   43   22     Rb   37  --   1.73417664E+02  3.52442739E+01  7.53842389E-02  8.13599713E+00
  44   44   22     Rb   37  --   1.73417644E+02  3.52442713E+01  7.54287578E-02  8.13599753E+00
  45   45   23     Ta   73  --   6.44464637E+01  6.77787187E+01  9.42653545E+00  1.00136961E+01
  46   46   23     Ta   73  --   6.44464239E+01  6.77786990E+01  9.42637618E+00  1.00136932E+01
  47   47   24     Ta   73  --   6.60785441E+01  6.39469916E+01  6.66223719E-01  1.00512531E+01
  48   48   25     Ta   73  --   6.48960559E+01  6.33023964E+01 -2.20073176E+00  1.00141332E+01
  49   49   26     Ta   73  --   6.36854616E+01  6.74713244E+01 -8.32660904E+00  1.00151658E+01
  50   50   27     Ta   73  --   6.39946589E+01  6.52068542E+01  1.14701362E+01  1.00186767E+01
  51   51   25     Ta   73  --   6.48960340E+01  6.33024069E+01 -2.20075805E+00  1.00141329E+01
  52   52   24     Ta   73  --   6.60785561E+01  6.39469981E+01  6.66227114E-01  1.00512520E+01
  53   53   27     Ta   73  --   6.39946616E+01  6.52068586E+01  1.14701636E+01  1.00186766E+01
  54   54   26     Ta   73  --   6.36854462E+01  6.74713136E+01 -8.32659542E+00  1.00151659E+01
  55   55   28     Ta   73  --   6.46492006E+01  6.52874011E+01  6.09285454E-01  1.00309074E+01
  56   56   28     Ta   73  --   6.46492171E+01  6.52874098E+01  6.09187604E-01  1.00309083E+01
  57   57   29     Au   79  --   1.92593203E+02  8.57376407E+01  2.18012201E+01  1.85378496E+01
  58   58   29     Au   79  --   1.92593149E+02  8.57376439E+01  2.18009972E+01  1.85378500E+01
  59   59   30     Au   79  --   1.97759074E+02  8.20750223E+01  3.88947859E+00  1.85417763E+01
  60   60   30     Au   79  --   1.97759013E+02  8.20750201E+01  3.89045707E+00  1.85417756E+01
------------------------------------------------------------------------------------------------
  Sum                            6.34590588E+03  1.66576255E+03 -6.99618141E-12  5.19999999E+02
```

The error bar is the root of the sum of the squares of the two changes in each element's mean. It covers the settings and the choice between these two functionals, and not the choice of how to divide space.

| Element | First run (e) | Lighter settings (e) | HSE06 (e) | ± |
| --- | --- | --- | --- | --- |
| Rb | +0.860 | +0.861 | +0.863 | 0.002 |
| K | +0.853 | +0.854 | +0.857 | 0.003 |
| Ta | +2.935 | +2.931 | +2.976 | 0.046 |
| Au | +0.431 | +0.434 | +0.460 | 0.026 |
| O | -1.217 | -1.216 | -1.234 | 0.019 |

Hirshfeld's rule divides space otherwise. It shares the density at each point among the atoms in proportion to their free, neutral densities, and usually gives smaller charges. Here it was applied to the smooth valence density of the first run.

```
* Integrated atomic properties
# Integrable properties 1 to 4
# Id   cp   ncp   Name  Z   mult     Volume            Pop             Lap          electrons
  1    1    1      O    8   --   6.22020686E+01  8.30337766E+00 -2.06161307E+00  6.31973169E+00
  2    2    2      O    8   --   7.21046414E+01  8.39588762E+00 -1.99075260E+00  6.38175900E+00
  3    3    3      O    8   --   5.06724895E+01  8.27188586E+00 -2.50162491E+00  6.28988762E+00
  4    4    4      O    8   --   5.48874370E+01  8.34013399E+00 -2.57365563E+00  6.33603392E+00
  5    5    5      O    8   --   5.87273629E+01  8.32449644E+00 -2.31119005E+00  6.33512590E+00
  6    6    6      O    8   --   5.80403210E+01  8.32948298E+00 -2.36081044E+00  6.34369610E+00
  7    7    7      O    8   --   5.94656889E+01  8.48750284E+00 -2.31523134E+00  6.34411559E+00
  8    8    8      O    8   --   5.92619484E+01  8.35007392E+00 -2.28683526E+00  6.33678383E+00
  9    9    9      O    8   --   6.11874567E+01  8.30078722E+00 -2.34278546E+00  6.29878547E+00
  10   10   10     O    8   --   5.89844865E+01  8.37960021E+00 -2.33628092E+00  6.31099592E+00
  11   11   11     O    8   --   5.93746665E+01  8.35656444E+00 -2.40379752E+00  6.30742201E+00
  12   12   12     O    8   --   6.09243133E+01  8.30256699E+00 -2.36908884E+00  6.29560410E+00
  13   13   2      O    8   --   7.21046414E+01  8.39588762E+00 -1.99075260E+00  6.38175900E+00
  14   14   1      O    8   --   6.22020686E+01  8.30337766E+00 -2.06161307E+00  6.31973169E+00
  15   15   4      O    8   --   5.48874370E+01  8.34013399E+00 -2.57365563E+00  6.33603392E+00
  16   16   3      O    8   --   5.06724895E+01  8.27188586E+00 -2.50162491E+00  6.28988762E+00
  17   17   7      O    8   --   5.94656889E+01  8.48750284E+00 -2.31523134E+00  6.34411559E+00
  18   18   8      O    8   --   5.92619484E+01  8.35007392E+00 -2.28683526E+00  6.33678383E+00
  19   19   5      O    8   --   5.87273629E+01  8.32449644E+00 -2.31119005E+00  6.33512590E+00
  20   20   6      O    8   --   5.80403210E+01  8.32948298E+00 -2.36081044E+00  6.34369610E+00
  21   21   11     O    8   --   5.93746665E+01  8.35656444E+00 -2.40379752E+00  6.30742201E+00
  22   22   12     O    8   --   6.09243133E+01  8.30256699E+00 -2.36908884E+00  6.29560410E+00
  23   23   9      O    8   --   6.11874567E+01  8.30078722E+00 -2.34278546E+00  6.29878547E+00
  24   24   10     O    8   --   5.89844865E+01  8.37960021E+00 -2.33628092E+00  6.31099592E+00
  25   25   13     O    8   --   6.12401909E+01  8.36507960E+00 -2.03853531E+00  6.32184743E+00
  26   26   13     O    8   --   6.12401909E+01  8.36507960E+00 -2.03853531E+00  6.32184743E+00
  27   27   14     O    8   --   5.03972997E+01  8.27383681E+00 -2.49400632E+00  6.28946632E+00
  28   28   14     O    8   --   5.03972997E+01  8.27383681E+00 -2.49400632E+00  6.28946632E+00
  29   29   15     O    8   --   5.90253179E+01  8.44914254E+00 -2.31489077E+00  6.33172151E+00
  30   30   16     O    8   --   5.94972932E+01  8.32040900E+00 -2.24158439E+00  6.32929195E+00
  31   31   15     O    8   --   5.90253179E+01  8.44914254E+00 -2.31489077E+00  6.33172151E+00
  32   32   16     O    8   --   5.94972932E+01  8.32040900E+00 -2.24158438E+00  6.32929195E+00
  33   33   17     O    8   --   5.98197129E+01  8.34798940E+00 -2.34440247E+00  6.30242500E+00
  34   34   18     O    8   --   5.97757165E+01  8.30531673E+00 -2.39891423E+00  6.30717792E+00
  35   35   17     O    8   --   5.98197129E+01  8.34798940E+00 -2.34440247E+00  6.30242500E+00
  36   36   18     O    8   --   5.97757165E+01  8.30531673E+00 -2.39891423E+00  6.30717792E+00
  37   37   19     K    19  --   1.77717807E+02  1.86239475E+01  1.99618551E+00  8.74093519E+00
  38   38   20     K    19  --   1.72369868E+02  1.85997483E+01  1.86454709E+00  8.68121288E+00
  39   39   19     K    19  --   1.77717807E+02  1.86239475E+01  1.99618551E+00  8.74093519E+00
  40   40   20     K    19  --   1.72369868E+02  1.85997483E+01  1.86454709E+00  8.68121288E+00
  41   41   21     Rb   37  --   2.16152923E+02  3.51632067E+01  1.97090283E+00  8.68195944E+00
  42   42   21     Rb   37  --   2.16152923E+02  3.51632067E+01  1.97090283E+00  8.68195944E+00
  43   43   22     Rb   37  --   2.19922625E+02  3.52339131E+01  2.04774149E+00  8.70002288E+00
  44   44   22     Rb   37  --   2.19922625E+02  3.52339131E+01  2.04774149E+00  8.70002288E+00
  45   45   23     Ta   73  --   1.61012290E+02  7.26069040E+01  5.69178782E+00  1.23261948E+01
  46   46   23     Ta   73  --   1.61012290E+02  7.26069040E+01  5.69178782E+00  1.23261948E+01
  47   47   24     Ta   73  --   1.70071005E+02  8.84110771E+01  5.49735393E+00  1.23391419E+01
  48   48   25     Ta   73  --   1.62269477E+02  7.16495787E+01  5.73206493E+00  1.23294983E+01
  49   49   26     Ta   73  --   1.54439506E+02  1.58400565E+02  5.19180076E+00  1.23356096E+01
  50   50   27     Ta   73  --   1.52341291E+02  7.02010366E+01  5.76229250E+00  1.23500116E+01
  51   51   25     Ta   73  --   1.62269477E+02  7.16495787E+01  5.73206493E+00  1.23294983E+01
  52   52   24     Ta   73  --   1.70071005E+02  8.84110771E+01  5.49735393E+00  1.23391419E+01
  53   53   27     Ta   73  --   1.52341291E+02  7.02010366E+01  5.76229251E+00  1.23500116E+01
  54   54   26     Ta   73  --   1.54439506E+02  1.58400565E+02  5.19180075E+00  1.23356096E+01
  55   55   28     Ta   73  --   1.59905746E+02  7.18482548E+01  5.68201911E+00  1.23380565E+01
  56   56   28     Ta   73  --   1.59905746E+02  7.18482548E+01  5.68201911E+00  1.23380565E+01
  57   57   29     Au   79  --   1.79954408E+02  1.02313803E+02  1.27526970E-01  1.86986536E+01
  58   58   29     Au   79  --   1.79954408E+02  1.02313803E+02  1.27526960E-01  1.86986536E+01
  59   59   30     Au   79  --   1.81207583E+02  7.40231797E+01  1.21776598E-01  1.86968337E+01
  60   60   30     Au   79  --   1.81207583E+02  7.40231797E+01  1.21776598E-01  1.86968337E+01
------------------------------------------------------------------------------------------------
  Sum                            6.34590588E+03  1.93455870E+03  9.74990287E-09  5.20000004E+02
```

critic2 took 44.4 s, reading the grids included, with 16 threads (AMD EPYC).

| Element | Valence | Mean N | Hirshfeld charge (e) | Bader charge (e) |
| --- | --- | --- | --- | --- |
| Rb | 9 | 8.691 | +0.309 | +0.860 |
| K | 9 | 8.711 | +0.289 | +0.853 |
| Ta | 13 | 12.336 | +0.664 | +2.935 |
| Au | 19 | 18.698 | +0.302 | +0.431 |
| O | 6 | 6.321 | -0.321 | -1.217 |

The nominal charges are oxidation states that were assumed with the composition, and not calculated, so they need not be this structure's. Against them the mean Bader charges are Rb +0.86 for +1 (86%), K +0.85 for +1 (85%), Ta +2.94 for +5 (59%), Au +0.43 for +1 (43%) and O -1.22 for -2 (61%).

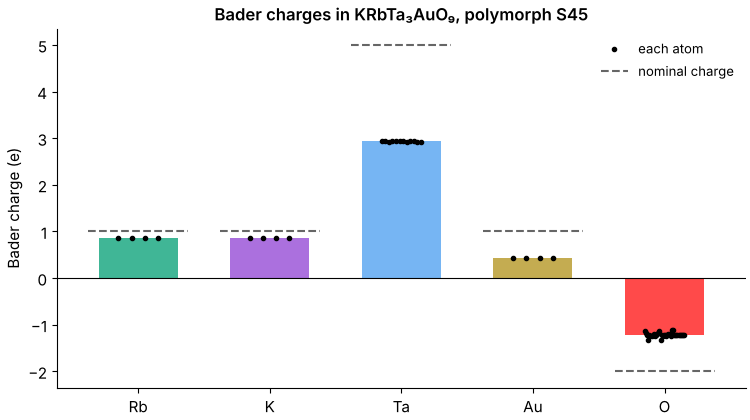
The Bader charge of each atom (dots) and each element's mean (bars), with the assumed nominal charges (dashed).

Neighbours are pairs with no third atom in the sphere that they span, and within 1.2 times either atom's nearest distance, with each distance scaled by the two covalent radii. A contact with under a fifth of the density of the densest one between the same elements is left out, as is one whose line dips twice. Along each pair's straight line the density of all electrons was interpolated, and its least value found. That lies close to the bond critical point of an unbent bond. It is low where closed shells touch, and higher where electrons are shared. Its place divides the distance into two radii.

| Pair | Distance (Å) | In the cell | Least density (e/Å³) | First radius (Å) | Second radius (Å) |
| --- | --- | --- | --- | --- | --- |
| Ta2–O2 | 1.801 | 2 | 1.431 | 0.95 | 0.85 |
| Ta6–O13 | 1.860 | 2 | 1.192 | 0.99 | 0.87 |
| Ta1–O12 | 1.867 | 2 | 1.169 | 0.99 | 0.88 |
| Ta3–O1 | 1.871 | 2 | 1.158 | 0.99 | 0.88 |
| Ta1–O9 | 1.875 | 2 | 1.141 | 0.99 | 0.88 |
| Ta4–O17 | 1.883 | 2 | 1.122 | 1.00 | 0.89 |
| Ta5–O18 | 1.890 | 2 | 1.102 | 1.00 | 0.89 |
| Ta5–O11 | 1.902 | 2 | 1.071 | 1.01 | 0.89 |
| Ta4–O10 | 1.913 | 2 | 1.045 | 1.01 | 0.90 |
| Ta5–O15 | 1.928 | 2 | 1.028 | 1.02 | 0.91 |
| Ta6–O8 | 1.929 | 2 | 1.036 | 1.02 | 0.91 |
| Ta4–O16 | 1.933 | 2 | 1.014 | 1.02 | 0.91 |
| Ta3–O5 | 1.941 | 2 | 0.997 | 1.03 | 0.91 |
| Ta1–O5 | 1.943 | 2 | 0.988 | 1.03 | 0.91 |
| Ta6–O7 | 1.943 | 2 | 1.007 | 1.03 | 0.91 |
| Ta3–O16 | 1.956 | 2 | 0.962 | 1.04 | 0.92 |
| Ta5–O6 | 1.957 | 2 | 0.959 | 1.04 | 0.92 |
| Ta2–O15 | 1.959 | 2 | 0.947 | 1.04 | 0.92 |
| Ta2–O6 | 1.965 | 2 | 0.939 | 1.04 | 0.92 |
| Ta3–O10 | 1.971 | 2 | 0.898 | 1.04 | 0.93 |
| Ta2–O9 | 1.973 | 2 | 0.890 | 1.05 | 0.93 |
| Ta1–O8 | 1.975 | 2 | 0.919 | 1.05 | 0.93 |
| Ta3–O11 | 1.991 | 2 | 0.856 | 1.06 | 0.94 |
| Ta2–O12 | 2.006 | 2 | 0.819 | 1.04 | 0.96 |
| Ta4–O7 | 2.008 | 2 | 0.851 | 1.06 | 0.94 |
| Ta6–O18 | 2.032 | 2 | 0.773 | 1.06 | 0.98 |
| Ta6–O17 | 2.044 | 2 | 0.751 | 1.06 | 0.98 |
| Ta4–O4 | 2.052 | 2 | 0.773 | 1.07 | 0.98 |
| Ta1–O4 | 2.134 | 2 | 0.628 | 1.11 | 1.02 |
| Ta5–O3 | 2.163 | 2 | 0.592 | 1.12 | 1.04 |
| Ta6–O4 | 2.211 | 2 | 0.526 | 1.15 | 1.06 |
| Ta4–O14 | 2.227 | 2 | 0.506 | 1.16 | 1.07 |
| Ta5–O3 | 2.230 | 2 | 0.500 | 1.16 | 1.07 |
| Ta1–O14 | 2.243 | 2 | 0.488 | 1.14 | 1.10 |
| Ta3–O14 | 2.313 | 2 | 0.404 | 1.18 | 1.13 |
| Ta2–O3 | 2.426 | 2 | 0.310 | 1.24 | 1.19 |
| Au2–O13 | 2.011 | 2 | 0.814 | 1.07 | 0.95 |
| Au2–O14 | 2.014 | 2 | 0.832 | 1.07 | 0.95 |
| Au1–O3 | 2.032 | 2 | 0.798 | 1.08 | 0.96 |
| Au1–O1 | 2.038 | 2 | 0.761 | 1.08 | 0.96 |
| K1–O8 | 2.480 | 2 | 0.196 | 1.26 | 1.22 |
| K2–O4 | 2.544 | 2 | 0.173 | 1.30 | 1.25 |
| K2–O2 | 2.578 | 2 | 0.160 | 1.31 | 1.26 |
| K1–O7 | 2.585 | 2 | 0.156 | 1.32 | 1.27 |
| Rb1–O5 | 2.590 | 2 | 0.197 | 1.37 | 1.22 |
| Rb2–O15 | 2.657 | 2 | 0.170 | 1.41 | 1.25 |
| Rb2–O16 | 2.657 | 2 | 0.170 | 1.41 | 1.25 |
| Rb1–O6 | 2.685 | 2 | 0.163 | 1.42 | 1.26 |
| Rb2–O13 | 2.782 | 2 | 0.134 | 1.47 | 1.31 |
| Rb2–O13 | 2.827 | 2 | 0.120 | 1.50 | 1.33 |
| Rb1–Au1 | 3.344 | 2 | 0.089 | 1.61 | 1.74 |
| Rb2–Au1 | 3.405 | 2 | 0.079 | 1.63 | 1.77 |
| K2–Ta5 | 3.431 | 2 | 0.059 | 1.58 | 1.85 |
| K2–Ta4 | 3.448 | 2 | 0.058 | 1.59 | 1.86 |
| K1–Au2 | 3.424 | 2 | 0.057 | 1.54 | 1.88 |
| K1–Au2 | 3.476 | 2 | 0.052 | 1.56 | 1.91 |
| K2–Rb1 | 3.411 | 2 | 0.037 | 1.64 | 1.77 |
| K1–K2 | 3.343 | 2 | 0.032 | 1.67 | 1.67 |
| Rb2–Rb2 | 3.930 | 1 | 0.022 | 1.97 | 1.97 |
| Rb1–Rb2 | 4.544 | 2 | 0.009 | 2.27 | 2.27 |

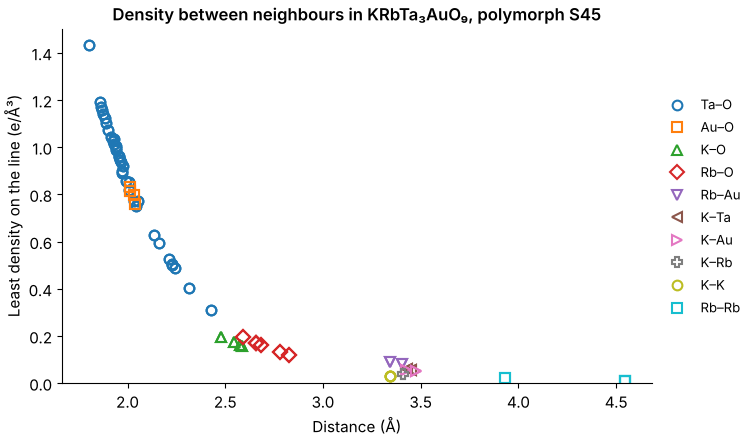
The least electron density on the straight line between each pair of neighbours, against their distance.

This is the density in e/Å³ along the densest contact of each pair of elements, against the share of the way from the first atom to the second.

| Share | Ta–O, 1.80 Å | Au–O, 2.01 Å | K–O, 2.48 Å | Rb–O, 2.59 Å | Rb–Au, 3.34 Å | K–Ta, 3.43 Å | K–Au, 3.42 Å | K–Rb, 3.41 Å | K–K, 3.34 Å | Rb–Rb, 3.93 Å |
| --- | --- | --- | --- | --- | --- | --- | --- | --- | --- | --- |
| 0.15 | 135 | 79.5 | 5.67 | 15.2 | 4.82 | 3.68 | 3.72 | 3.73 | 3.85 | 3 |
| 0.20 | 42.4 | 24.1 | 3.84 | 4.3 | 2.27 | 2.01 | 2.04 | 2.06 | 2.21 | 1.48 |
| 0.25 | 16.4 | 12 | 2.61 | 2.41 | 1.24 | 0.891 | 0.91 | 0.926 | 1.02 | 0.663 |
| 0.30 | 8.37 | 6.35 | 1.53 | 1.52 | 0.62 | 0.368 | 0.377 | 0.385 | 0.434 | 0.271 |
| 0.35 | 4.79 | 3.32 | 0.835 | 0.904 | 0.297 | 0.157 | 0.158 | 0.158 | 0.181 | 0.11 |
| 0.40 | 2.88 | 1.82 | 0.451 | 0.521 | 0.151 | 0.0799 | 0.0779 | 0.0706 | 0.0799 | 0.0482 |
| 0.45 | 1.91 | 1.13 | 0.264 | 0.308 | 0.0962 | 0.0594 | 0.0574 | 0.041 | 0.0414 | 0.0269 |
| 0.50 | 1.5 | 0.868 | 0.198 | 0.212 | 0.0929 | 0.0634 | 0.0683 | 0.0395 | 0.0316 | 0.0219 |
| 0.55 | 1.45 | 0.846 | 0.217 | 0.203 | 0.131 | 0.0818 | 0.108 | 0.0618 | 0.0407 | 0.0269 |
| 0.60 | 1.69 | 1 | 0.316 | 0.272 | 0.22 | 0.117 | 0.192 | 0.124 | 0.0781 | 0.0482 |
| 0.65 | 2.17 | 1.36 | 0.527 | 0.445 | 0.411 | 0.195 | 0.363 | 0.266 | 0.178 | 0.11 |
| 0.70 | 2.94 | 1.97 | 0.945 | 0.803 | 0.845 | 0.421 | 0.752 | 0.574 | 0.427 | 0.271 |
| 0.75 | 4.07 | 2.93 | 1.72 | 1.5 | 1.92 | 1.17 | 1.72 | 1.17 | 1.01 | 0.663 |
| 0.80 | 5.53 | 4.3 | 3.08 | 2.77 | 4.77 | 3.48 | 4.35 | 2.18 | 2.19 | 1.48 |
| 0.85 | 7.44 | 6.05 | 5.2 | 4.86 | 12.3 | 10.2 | 11.5 | 4.5 | 3.83 | 3 |

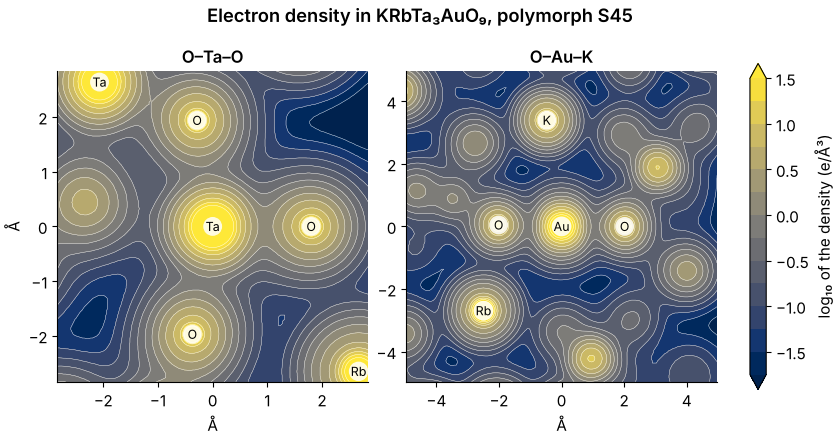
The density of all electrons in planes through O–Ta–O and O–Au–K, with contours a quarter of a decade apart. Atoms within 0.35 Å of a plane are labelled.

The electron localisation function, ELF, is near 1 where electrons pair, 0.5 in a uniform gas, and near 0 between closed shells. It was found from the smooth valence orbitals on a grid of 60×60×70 points, so it is only qualitative near a nucleus, and means nothing inside the cores. These are its values along the same lines.

| Share | Ta–O | Au–O | K–O | Rb–O | Rb–Au | K–Ta | K–Au | K–Rb | K–K | Rb–Rb |
| --- | --- | --- | --- | --- | --- | --- | --- | --- | --- | --- |
| 0.25 | 0.83 | 0.59 | 0.87 | 0.88 | 0.89 | 0.83 | 0.85 | 0.84 | 0.86 | 0.84 |
| 0.30 | 0.80 | 0.52 | 0.85 | 0.88 | 0.83 | 0.63 | 0.70 | 0.72 | 0.76 | 0.68 |
| 0.35 | 0.70 | 0.40 | 0.76 | 0.83 | 0.61 | 0.23 | 0.30 | 0.39 | 0.48 | 0.32 |
| 0.40 | 0.53 | 0.27 | 0.47 | 0.65 | 0.22 | 0.04 | 0.05 | 0.07 | 0.13 | 0.05 |
| 0.45 | 0.36 | 0.19 | 0.14 | 0.29 | 0.05 | 0.02 | 0.03 | 0.01 | 0.02 | 0.01 |
| 0.50 | 0.30 | 0.18 | 0.05 | 0.08 | 0.06 | 0.03 | 0.08 | 0.01 | 0.01 | 0.01 |
| 0.55 | 0.41 | 0.32 | 0.10 | 0.07 | 0.18 | 0.04 | 0.25 | 0.07 | 0.02 | 0.01 |
| 0.60 | 0.61 | 0.57 | 0.36 | 0.25 | 0.35 | 0.05 | 0.38 | 0.39 | 0.11 | 0.05 |
| 0.65 | 0.76 | 0.77 | 0.69 | 0.59 | 0.40 | 0.06 | 0.41 | 0.71 | 0.46 | 0.32 |
| 0.70 | 0.81 | 0.82 | 0.83 | 0.80 | 0.45 | 0.15 | 0.44 | 0.84 | 0.74 | 0.68 |
| 0.75 | 0.78 | 0.80 | 0.86 | 0.85 | 0.51 | 0.50 | 0.50 | 0.90 | 0.85 | 0.84 |

| Pair | Mean ELF where the density is least |
| --- | --- |
| Ta–O | 0.26 |
| Au–O | 0.23 |
| K–O | 0.05 |
| Rb–O | 0.05 |
| Rb–Au | 0.05 |
| K–Ta | 0.02 |
| K–Au | 0.02 |
| K–Rb | 0.01 |
| K–K | 0.01 |
| Rb–Rb | 0.01 |

Its maxima above 0.6 that lie over 0.45 Å from every nucleus mark bonding pairs, lone pairs, or the closed outer shell of an anion or a cation. One this close to a heavy atom can lie inside its core. In a void with almost no density the function is unreliable. Those over 0.5 Å beyond the nearest atom's covalent radius aren't listed. This is the highest beside each site.

| Nearest site | ELF | Fractional position | Distance (Å) | Next nearest | Its distance (Å) |
| --- | --- | --- | --- | --- | --- |
| Rb1 | 0.90 | 0.183 0.900 0.486 | 0.76 | O5 | 2.29 |
| Rb2 | 0.90 | 0.517 0.567 0.143 | 0.77 | O15 | 2.35 |
| K1 | 0.88 | 0.933 0.333 0.757 | 0.70 | O8 | 2.24 |
| K2 | 0.88 | 0.550 0.033 0.771 | 0.67 | O4 | 2.34 |
| O2 | 0.88 | 0.667 0.167 0.671 | 0.57 | K2 | 2.04 |
| O3 | 0.87 | 0.683 0.517 0.500 | 0.64 | Ta2 | 1.83 |
| Ta3 | 0.87 | 0.967 0.917 0.786 | 0.54 | O14 | 1.81 |
| Ta2 | 0.87 | 0.367 0.667 0.429 | 0.47 | O6 | 1.67 |
| Ta4 | 0.87 | 0.183 0.917 0.957 | 0.50 | O14 | 1.78 |
| O8 | 0.87 | 0.100 0.500 0.786 | 0.62 | K1 | 1.93 |
| O14 | 0.87 | 0.017 0.167 0.157 | 0.64 | Ta3 | 1.71 |
| Ta1 | 0.87 | 0.900 0.350 0.314 | 0.47 | O12 | 1.68 |
| Ta5 | 0.87 | 0.417 0.383 0.400 | 0.49 | O3 | 1.74 |
| Ta6 | 0.87 | 0.700 0.317 0.071 | 0.46 | O7 | 1.62 |
| O7 | 0.87 | 0.750 0.217 0.929 | 0.56 | K1 | 2.09 |
| O4 | 0.86 | 0.650 0.083 0.200 | 0.60 | K2 | 2.08 |
| O16 | 0.86 | 0.783 0.850 0.129 | 0.60 | Rb2 | 2.10 |
| O1 | 0.86 | 0.033 0.850 0.314 | 0.63 | Ta3 | 2.21 |
| O5 | 0.86 | 0.083 0.883 0.614 | 0.57 | Rb1 | 2.07 |
| O6 | 0.86 | 0.550 0.817 0.543 | 0.57 | Rb1 | 2.17 |
| O13 | 0.86 | 0.367 0.517 0.986 | 0.63 | Au2 | 2.18 |
| O15 | 0.86 | 0.417 0.550 0.271 | 0.63 | Rb2 | 2.10 |
| O10 | 0.85 | 0.083 0.933 0.129 | 0.59 | Ta3 | 1.70 |
| O17 | 0.85 | 0.483 0.200 0.029 | 0.59 | Ta6 | 1.61 |
| O12 | 0.85 | 0.250 0.733 0.543 | 0.61 | Ta2 | 1.73 |
| O11 | 0.85 | 0.800 0.867 0.671 | 0.60 | Ta3 | 1.77 |
| O18 | 0.85 | 0.433 0.633 0.814 | 0.61 | Ta6 | 1.61 |
| O9 | 0.85 | 0.833 0.483 0.643 | 0.58 | Ta2 | 1.48 |
| Au2 | 0.65 | 0.100 0.367 0.071 | 0.52 | O14 | 1.74 |
| Au1 | 0.65 | 0.183 0.333 0.586 | 0.49 | O3 | 1.73 |

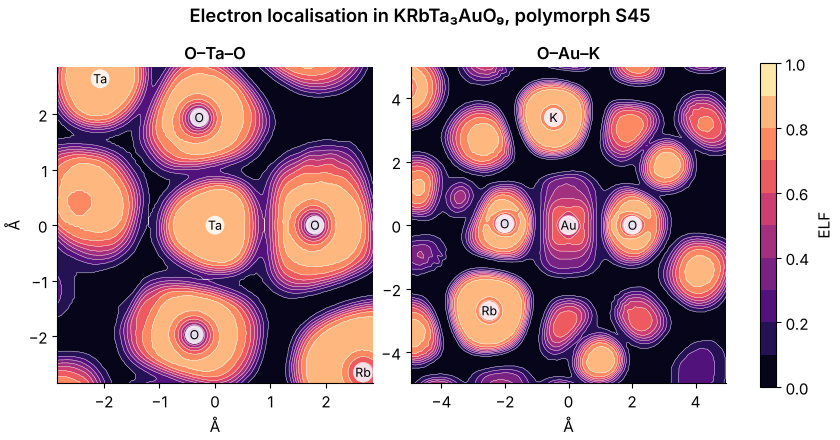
The electron localisation function of the valence electrons in planes through O–Ta–O and O–Au–K. Atoms within 0.35 Å of a plane are labelled, and values inside their cores mean nothing. Any specks or ragged edges where the density is low are numerical noise.

VASP averages an electron's electrostatic energy in the smooth density over a small sphere round each nucleus. Between atoms of one element, a lower energy tends to bind the core electrons more tightly. It isn't a core level, which also feels exchange and correlation, and the true shape of the atom's own shells inside its sphere. So calculated core levels can split by more or less. These are VASP's values in eV, with the atoms in order of atomic number.

```
 average (electrostatic) potential at core
       1-120.2356       2-119.3343       3-119.9209       4-119.6064       5-119.6408
       6-119.5198       7-119.5579       8-119.6410       9-119.8165      10-119.8074
      11-119.8589      12-119.8716      13-119.3343      14-120.2356      15-119.6064
      16-119.9209      17-119.5579      18-119.6410      19-119.6408      20-119.5198
      21-119.8589      22-119.8716      23-119.8165      24-119.8074      25-120.2276
      26-120.2276      27-119.9607      28-119.9607      29-119.6403      30-119.7254
      31-119.6403      32-119.7254      33-119.9152      34-119.9005      35-119.9152
      36-119.9005      37 -81.0661      38 -81.4146      39 -81.0661      40 -81.4146
      41 -55.9232      42 -55.9232      43 -55.8492      44 -55.8492      45 -96.9545
      46 -96.9545      47 -96.6721      48 -97.0969      49 -97.0597      50 -97.0313
      51 -97.0969      52 -96.6721      53 -97.0313      54 -97.0597      55 -97.0887
      56 -97.0887      57 -94.6143      58 -94.6143      59 -94.5447      60 -94.5447
```

| Site | Energy at the core (eV) | Below the element's mean (eV) | Madelung potential of the Bader charges (V) | Of the nominal charges (V) |
| --- | --- | --- | --- | --- |
| K1 | -81.066 | -0.17 | -8.79 | -12.61 |
| K2 | -81.415 | +0.17 | -8.45 | -12.05 |
| Rb1 | -55.923 | +0.04 | -8.43 | -12.50 |
| Rb2 | -55.849 | -0.04 | -8.57 | -12.20 |
| Ta1 | -96.954 | -0.03 | -30.15 | -49.22 |
| Ta2 | -96.672 | -0.31 | -30.34 | -51.08 |
| Ta3 | -97.097 | +0.11 | -30.40 | -50.81 |
| Ta4 | -97.060 | +0.08 | -29.93 | -48.94 |
| Ta5 | -97.031 | +0.05 | -30.11 | -49.39 |
| Ta6 | -97.089 | +0.10 | -29.85 | -49.99 |
| Au1 | -94.614 | +0.03 | -7.33 | -14.21 |
| Au2 | -94.545 | -0.03 | -7.42 | -14.12 |
| O1 | -120.236 | +0.45 | +12.62 | +21.31 |
| O2 | -119.334 | -0.45 | +13.67 | +21.27 |
| O3 | -119.921 | +0.13 | +14.50 | +26.16 |
| O4 | -119.606 | -0.18 | +17.73 | +29.19 |
| O5 | -119.641 | -0.15 | +16.02 | +27.02 |
| O6 | -119.520 | -0.27 | +16.17 | +26.55 |
| O7 | -119.558 | -0.23 | +16.30 | +26.86 |
| O8 | -119.641 | -0.15 | +16.17 | +27.63 |
| O9 | -119.817 | +0.03 | +15.73 | +27.53 |
| O10 | -119.807 | +0.02 | +16.08 | +27.22 |
| O11 | -119.859 | +0.07 | +15.87 | +26.97 |
| O12 | -119.872 | +0.08 | +15.73 | +27.08 |
| O13 | -120.228 | +0.44 | +12.63 | +21.81 |
| O14 | -119.961 | +0.17 | +14.75 | +26.65 |
| O15 | -119.640 | -0.15 | +15.97 | +27.25 |
| O16 | -119.725 | -0.06 | +15.97 | +27.16 |
| O17 | -119.915 | +0.13 | +16.01 | +26.99 |
| O18 | -119.900 | +0.11 | +15.94 | +27.12 |

The Madelung potentials are Ewald sums over point charges at the other nuclei. A higher one binds electrons more tightly, but it leaves out the atom's own charge and the shapes of its neighbours, so it need not follow small shifts. Their energy, E = ½ Σ qV, is -15.09 eV per atom with the Bader charges and -41.97 with the nominal ones.

## Thermal expansion and heat capacity of polymorph S45

The phonons here are calculated in the learned interatomic potential that was used for the structure search.

A harmonic crystal doesn't expand. A real one does because its frequencies change with strain, so that straining it can lower the phonons' free energy at the cost of some elastic energy. Two routes are taken. The first expands to first order about the static structure, which gives every direction. The second finds the least of the free energy over several volumes, which also gives the bulk modulus against temperature, but it keeps the static shape of the cell at each volume. Neither includes the change of frequency that the phonons' own amplitudes bring.

### Polymorph S45

The structure (P-1, 60 atoms) was taken from DFT and relaxed again in the learned potential, since phonons need a structure at rest in the forces that are used. Its volume went from 15.673 to 15.635 Å³ per atom, a change of −0.2%, and the furthest that an atom moved within the cell was 0.031 Å. The conventional cell is then a = 9.637, b = 9.832 and c = 11.442 Å, with α = 100.0°, β = 91.2° and γ = 117.8°.

The force constants come from moving each of the 60 atoms of the primitive cell by ±0.02 Å along three axes, in a supercell of 2760 atoms whose shortest repeat is 37.3 Å. On a mesh of 8×8×6 wave vectors, which avoids Γ, the frequencies reach 28.90 THz and average 9.98 THz. As interpolated, the lowest is imaginary, at 0.08i THz, and the 0.00% of the modes that are imaginary or under 0.1 THz are left out of every sum.

The softest interpolated modes were calculated again in supercells that hold their wave vectors, which are given in the conventional cell's reciprocal axes.

| q | Atoms in the supercell | Lowest mode as interpolated (THz) | Calculated directly (THz) |
| --- | --- | --- | --- |
| (−1/13, −1/13, 1/13) | 780 | 0.12i | 0.27 |

The mesh's modes are spread as follows, per atom of the crystal. Each mode is divided among the elements by their shares of its kinetic energy.

| Frequency (THz) | All | O | K | Rb | Ta | Au |
| --- | --- | --- | --- | --- | --- | --- |
| 0.00 to 0.96 | 0.0201 | 0.0029 | 0.0006 | 0.0022 | 0.0109 | 0.0034 |
| 0.96 to 1.93 | 0.1648 | 0.0181 | 0.0051 | 0.0373 | 0.0628 | 0.0415 |
| 1.93 to 2.89 | 0.2844 | 0.0227 | 0.0179 | 0.0683 | 0.0843 | 0.0912 |
| 2.89 to 3.85 | 0.2712 | 0.0396 | 0.0762 | 0.0552 | 0.0702 | 0.0300 |
| 3.85 to 4.82 | 0.1847 | 0.0486 | 0.0327 | 0.0224 | 0.0653 | 0.0157 |
| 4.82 to 5.78 | 0.2003 | 0.0759 | 0.0262 | 0.0083 | 0.0834 | 0.0065 |
| 5.78 to 6.74 | 0.2005 | 0.0964 | 0.0272 | 0.0027 | 0.0726 | 0.0016 |
| 6.74 to 7.71 | 0.1784 | 0.1064 | 0.0095 | 0.0016 | 0.0595 | 0.0014 |
| 7.71 to 8.67 | 0.1448 | 0.1162 | 0.0015 | 0.0008 | 0.0248 | 0.0015 |
| 8.67 to 9.63 | 0.1646 | 0.1478 | 0.0016 | 0.0007 | 0.0136 | 0.0010 |
| 9.63 to 10.60 | 0.0806 | 0.0747 | 0.0004 | 0.0002 | 0.0046 | 0.0007 |
| 10.60 to 11.56 | 0.1004 | 0.0904 | 0.0003 | 0.0001 | 0.0077 | 0.0020 |
| 11.56 to 12.52 | 0.1260 | 0.1189 | 0.0001 | 0.0001 | 0.0058 | 0.0010 |
| 12.52 to 13.49 | 0.0458 | 0.0429 | 0.0000 | 0.0000 | 0.0027 | 0.0002 |
| 13.49 to 14.45 | 0.0333 | 0.0312 | 0.0001 | 0.0000 | 0.0020 | 0.0000 |
| 14.45 to 15.41 | 0.0333 | 0.0312 | 0.0001 | 0.0000 | 0.0020 | 0.0000 |
| 15.41 to 16.38 | 0.0720 | 0.0680 | 0.0000 | 0.0001 | 0.0035 | 0.0004 |
| 16.38 to 17.34 | 0.1177 | 0.1112 | 0.0000 | 0.0001 | 0.0061 | 0.0003 |
| 17.34 to 18.30 | 0.0619 | 0.0595 | 0.0000 | 0.0000 | 0.0023 | 0.0001 |
| 18.30 to 19.27 | 0.1289 | 0.1248 | 0.0001 | 0.0000 | 0.0036 | 0.0004 |
| 19.27 to 20.23 | 0.0700 | 0.0676 | 0.0000 | 0.0000 | 0.0015 | 0.0008 |
| 20.23 to 21.19 | 0.0280 | 0.0271 | 0.0000 | 0.0000 | 0.0009 | 0.0001 |
| 21.19 to 22.16 | 0.0174 | 0.0167 | 0.0000 | 0.0000 | 0.0007 | 0.0000 |
| 22.16 to 23.12 | 0.0347 | 0.0329 | 0.0000 | 0.0000 | 0.0017 | 0.0000 |
| 23.12 to 24.08 | 0.0210 | 0.0198 | 0.0000 | 0.0000 | 0.0012 | 0.0000 |
| 24.08 to 25.05 | 0.0397 | 0.0376 | 0.0000 | 0.0000 | 0.0020 | 0.0000 |
| 25.05 to 26.01 | 0.0411 | 0.0397 | 0.0000 | 0.0000 | 0.0014 | 0.0000 |
| 26.01 to 26.97 | 0.0459 | 0.0448 | 0.0000 | 0.0000 | 0.0010 | 0.0001 |
| 26.97 to 27.94 | 0.0576 | 0.0564 | 0.0000 | 0.0000 | 0.0011 | 0.0000 |
| 27.94 to 28.90 | 0.0307 | 0.0300 | 0.0000 | 0.0000 | 0.0007 | 0.0000 |

#### Heat capacity and entropy

With x = hν/kT, a mode adds k·x²eˣ/(eˣ − 1)² to the heat capacity, k[x/(eˣ − 1) − ln(1 − e⁻ˣ)] to the entropy, and hν/2 + kT ln(1 − e⁻ˣ) to the free energy. These are averaged over the mesh, and given per atom. The mean square frequency is 153.68 THz², which corresponds to a Debye temperature of (h/k)·√(5⟨ν²⟩/3) = 768 K.

| T (K) | Free energy (meV) | Energy (meV) | Entropy (k) | Cv (k) | Cv (J/(g K)) |
| --- | --- | --- | --- | --- | --- |
| 0 | 61.89 | 61.89 | 0.0000 | 0.0000 | 0.0000 |
| 30 | 61.80 | 62.11 | 0.1199 | 0.2690 | 0.0333 |
| 40 | 61.66 | 62.41 | 0.2192 | 0.4288 | 0.0530 |
| 50 | 61.42 | 62.85 | 0.3317 | 0.5836 | 0.0722 |
| 75 | 60.38 | 64.49 | 0.6359 | 0.9299 | 0.1150 |
| 100 | 58.68 | 66.81 | 0.9439 | 1.2156 | 0.1503 |
| 125 | 56.32 | 69.69 | 1.2412 | 1.4506 | 0.1794 |
| 150 | 53.34 | 73.04 | 1.5235 | 1.6469 | 0.2037 |
| 200 | 45.64 | 80.83 | 2.0419 | 1.9556 | 0.2419 |
| 250 | 35.83 | 89.77 | 2.5039 | 2.1826 | 0.2700 |
| 300 | 24.13 | 99.56 | 2.9175 | 2.3512 | 0.2908 |
| 350 | 10.75 | 109.97 | 3.2899 | 2.4773 | 0.3064 |
| 400 | −4.17 | 120.86 | 3.6272 | 2.5726 | 0.3182 |
| 450 | −20.47 | 132.11 | 3.9346 | 2.6456 | 0.3272 |
| 500 | −38.04 | 143.64 | 4.2164 | 2.7024 | 0.3342 |
| 600 | −76.58 | 167.30 | 4.7168 | 2.7828 | 0.3442 |
| 700 | −119.14 | 191.52 | 5.1500 | 2.8353 | 0.3507 |
| 800 | −165.19 | 216.11 | 5.5311 | 2.8713 | 0.3551 |
| 900 | −214.34 | 240.97 | 5.8708 | 2.8968 | 0.3583 |
| 1000 | −266.28 | 266.02 | 6.1770 | 2.9155 | 0.3606 |

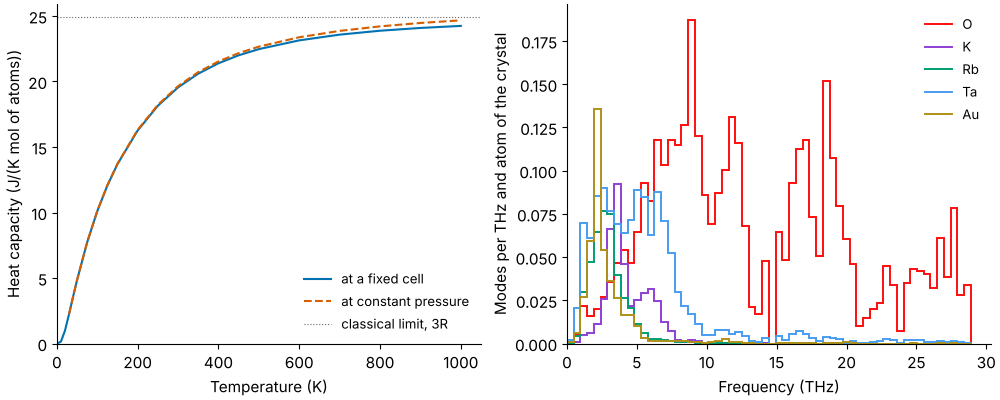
The lattice's heat capacity in S45 (left), and the density of the phonons from which it comes, divided among the elements by their shares of each mode's kinetic energy (right).

#### Stiffness

The cell was strained by ±0.6% in each of the six Voigt directions, with shears as engineering strains, and its atoms were relaxed each time. x, y and z are the Cartesian axes in which the conventional cell's unit vectors are a = (1.000, 0.000, 0.000), b = (−0.466, 0.885, 0.000), c = (−0.022, −0.207, 0.978). Stresses are in GPa, and positive in tension.

| Strain | xx | yy | zz | yz | xz | xy | Energy (meV/atom) | Largest shift (Å) |
| --- | --- | --- | --- | --- | --- | --- | --- | --- |
| +xx | 0.942 | 0.441 | 0.458 | 0.018 | −0.043 | 0.061 | 0.279 | 0.016 |
| −xx | −0.956 | −0.461 | −0.475 | −0.016 | 0.045 | −0.063 | 0.282 | 0.015 |
| +yy | 0.441 | 0.867 | 0.515 | −0.121 | −0.114 | 0.172 | 0.257 | 0.021 |
| −yy | −0.460 | −0.879 | −0.544 | 0.132 | 0.117 | −0.176 | 0.259 | 0.022 |
| +zz | 0.459 | 0.518 | 0.750 | 0.041 | −0.046 | 0.101 | 0.223 | 0.023 |
| −zz | −0.473 | −0.540 | −0.755 | −0.048 | 0.048 | −0.103 | 0.224 | 0.024 |
| +yz | 0.017 | −0.128 | 0.045 | 0.232 | 0.025 | −0.075 | 0.071 | 0.012 |
| −yz | −0.017 | 0.125 | −0.044 | −0.233 | −0.026 | 0.075 | 0.071 | 0.012 |
| +xz | −0.045 | −0.115 | −0.047 | 0.026 | 0.228 | 0.018 | 0.067 | 0.014 |
| −xz | 0.043 | 0.116 | 0.048 | −0.025 | −0.230 | −0.017 | 0.070 | 0.013 |
| +xy | 0.062 | 0.174 | 0.102 | −0.076 | 0.018 | 0.212 | 0.064 | 0.014 |
| −xy | −0.062 | −0.174 | −0.102 | 0.075 | −0.018 | −0.209 | 0.064 | 0.014 |

Each column of the stiffness is the difference between two such stresses over 0.012. So C₁₁ = (0.942 − (−0.956))/0.012 = 158.1 GPa. Making the matrix symmetric and giving it the relaxed structure's symmetry changes no entry by more than 0.1 GPa.

| C (GPa) | xx | yy | zz | yz | xz | xy |
| --- | --- | --- | --- | --- | --- | --- |
| xx | 158.1 | 75.1 | 77.7 | 2.8 | −7.4 | 10.3 |
| yy | 75.1 | 145.5 | 88.2 | −21.1 | −19.2 | 29.0 |
| zz | 77.7 | 88.2 | 125.5 | 7.4 | −7.9 | 17.0 |
| yz | 2.8 | −21.1 | 7.4 | 38.7 | 4.2 | −12.5 |
| xz | −7.4 | −19.2 | −7.9 | 4.2 | 38.1 | 3.0 |
| xy | 10.3 | 29.0 | 17.0 | −12.5 | 3.0 | 35.1 |

Its least eigenvalue is 19.0 GPa, so it resists every strain. Its inverse is the compliance S, and one over the sum of S's upper left nine entries is the static bulk modulus under even pressure, 84.6 GPa.

#### Grüneisen parameters

The force constants were calculated again in each of the twelve strained cells. A mode with eigenvector e and angular frequency ω then has γᵢ = −⟨e|∂D/∂εᵢ|e⟩/(2ω²) = −∂ln ω/∂εᵢ, where D is the dynamical matrix, and its volume parameter is the mean of γ along x, y and z. The optical modes at Γ are these. Modes within 0.005 THz share their mean. No separate long-range electric term is added to the phonons, so the splitting of longitudinal from transverse optical modes is missing at Γ and rough near it.

| Mode | THz | Mostly | γ xx | γ yy | γ zz | γ volume |
| --- | --- | --- | --- | --- | --- | --- |
| 4 | 1.13 | Ta 36% | −3.73 | −2.38 | −4.63 | −3.58 |
| 5 | 1.16 | Ta 36% | −2.70 | −2.67 | −2.80 | −2.72 |
| 6 | 1.39 | Ta 55% | −1.76 | −1.75 | −1.57 | −1.69 |
| 7 | 1.46 | Ta 56% | −2.93 | −2.04 | −2.80 | −2.59 |
| 8 | 1.56 | Ta 51% | −1.41 | −1.22 | −1.60 | −1.41 |
| 9 | 1.66 | Rb 56% | −0.42 | 2.35 | −0.21 | 0.57 |
| 10 | 1.77 | Rb 51% | −0.32 | 0.71 | 0.02 | 0.14 |
| 11 | 1.93 | Au 51% | 1.16 | 2.19 | 1.30 | 1.55 |
| 12 | 1.98 | Au 59% | 0.09 | 0.70 | 0.17 | 0.32 |
| 13 | 2.07 | Au 52% | 1.04 | 0.55 | 0.55 | 0.71 |
| 14 | 2.11 | Ta 38% | 0.81 | 1.20 | 0.72 | 0.91 |
| 15 | 2.17 | Au 45% | 1.07 | 1.47 | 1.01 | 1.18 |
| 16 | 2.19 | Au 51% | 0.66 | 1.76 | 0.45 | 0.96 |
| 17 | 2.26 | Au 48% | 0.67 | 0.83 | 1.25 | 0.92 |
| 18 | 2.30 | Au 48% | 1.06 | 0.66 | 1.23 | 0.98 |
| 19 | 2.34 | Au 53% | 0.37 | 1.36 | −0.05 | 0.56 |
| 20 | 2.35 | Au 57% | 1.07 | 1.09 | 1.09 | 1.08 |
| 21 | 2.42 | Ta 44% | 0.17 | 0.81 | 0.39 | 0.46 |
| 22 | 2.49 | Ta 38% | 0.53 | 0.95 | 0.70 | 0.73 |
| 23 | 2.61 | Rb 38% | 0.08 | 0.32 | 0.07 | 0.16 |
| 24 | 2.63 | Ta 52% | 0.25 | 0.95 | 0.70 | 0.63 |
| 25 | 2.68 | Ta 45% | 0.84 | 0.70 | 0.97 | 0.84 |
| 26 | 2.72 | Rb 33% | −0.31 | 0.51 | 0.35 | 0.18 |
| 27 | 2.77 | Ta 30% | −0.40 | 0.26 | 0.01 | −0.04 |
| 28 | 2.81 | K 39% | 0.63 | 1.81 | 0.86 | 1.10 |
| 29 | 2.89 | K 30% | 0.81 | 0.60 | 0.88 | 0.76 |
| 30 | 2.93 | Au 32% | 1.08 | 0.65 | 1.46 | 1.07 |
| 31 | 2.99 | Rb 48% | 0.27 | 0.78 | 0.27 | 0.44 |
| 32 | 3.06 | K 26% | 0.95 | 1.40 | 0.96 | 1.11 |
| 33 | 3.08 | Rb 38% | 1.63 | 2.19 | 1.63 | 1.82 |
| 34 | 3.19 | K 43% | 1.23 | 1.80 | 1.61 | 1.54 |
| 35 | 3.25 | K 27% | 1.26 | 1.17 | 0.60 | 1.01 |
| 36 | 3.29 | Ta 45% | 1.04 | 1.04 | 1.22 | 1.10 |
| 37 | 3.31 | Ta 36% | 1.17 | 2.04 | 0.66 | 1.29 |
| 38 | 3.46 | K 48% | 2.11 | 1.97 | 2.64 | 2.24 |
| 39 | 3.49 | Ta 40% | 0.09 | 0.56 | −0.14 | 0.17 |
| 40 | 3.59 | K 30% | 1.68 | 1.79 | 1.87 | 1.78 |
| 41 | 3.70 | K 54% | 2.49 | 2.63 | 1.40 | 2.17 |
| 42 | 3.75 | K 36% | 1.05 | 1.62 | 1.20 | 1.29 |
| 43 | 3.78 | Ta 39% | 1.52 | 1.90 | 1.33 | 1.58 |
| 44 | 3.82 | Ta 31% | 1.78 | 1.88 | 1.55 | 1.73 |
| 45 | 3.89 | Ta 37% | 0.28 | 0.79 | 0.73 | 0.60 |
| 46 | 3.96 | O 39% | −0.48 | 0.97 | 0.97 | 0.49 |
| 47 | 4.00 | K 39% | 1.56 | 1.45 | 2.28 | 1.77 |
| 48 | 4.04 | Au 34% | 0.95 | 1.21 | 0.96 | 1.04 |
| 49 | 4.27 | O 40% | 0.07 | 0.54 | 0.06 | 0.22 |
| 50 | 4.31 | O 37% | 0.46 | 0.46 | 1.19 | 0.70 |
| 51 | 4.33 | Ta 32% | 1.55 | 1.76 | 1.21 | 1.51 |
| 52 | 4.44 | Ta 26% | 1.51 | 1.77 | 1.24 | 1.50 |
| 53 | 4.55 | O 46% | 0.87 | 0.49 | 1.17 | 0.84 |
| 54 | 4.64 | Ta 44% | 1.07 | 1.69 | 0.81 | 1.19 |
| 55 | 4.68 | Ta 53% | 1.12 | 0.63 | 0.20 | 0.65 |
| 56 | 4.81 | Ta 54% | 1.21 | 1.36 | 1.05 | 1.21 |
| 57 | 4.92 | Ta 54% | 1.68 | 1.88 | 1.53 | 1.70 |
| 58 | 4.93 | Ta 53% | 1.03 | 1.39 | 1.18 | 1.20 |
| 59 | 5.01 | Ta 46% | 1.11 | 1.22 | 1.15 | 1.16 |
| 60 | 5.25 | O 43% | 0.27 | 0.60 | 0.41 | 0.43 |
| 61 | 5.35 | O 49% | 0.71 | 0.43 | 0.68 | 0.61 |
| 62 | 5.44 | Ta 49% | 0.53 | 0.32 | 0.44 | 0.43 |
| 63 | 5.48 | O 42% | 0.30 | 1.39 | 0.63 | 0.77 |
| 64 | 5.53 | Ta 46% | 1.15 | 1.58 | 0.66 | 1.13 |
| 65 | 5.60 | O 81% | −0.35 | −0.13 | −1.30 | −0.59 |
| 66 | 5.68 | Ta 45% | 0.42 | 0.62 | 0.02 | 0.35 |
| 67 | 5.70 | Ta 55% | 1.09 | 0.95 | 0.45 | 0.83 |
| 68 | 5.71 | O 74% | −0.60 | −0.10 | −0.17 | −0.29 |
| 69 | 5.76 | Ta 49% | 0.40 | 0.46 | 0.13 | 0.33 |
| 70 | 5.99 | O 48% | 0.58 | 0.54 | 0.67 | 0.60 |
| 71 | 6.05 | O 46% | 0.29 | 0.48 | 0.07 | 0.28 |
| 72 | 6.10 | K 42% | 0.89 | 1.93 | 0.98 | 1.27 |
| 73 | 6.23 | O 47% | 0.34 | 1.05 | 0.80 | 0.73 |
| 74 | 6.25 | O 66% | 0.00 | 0.48 | 0.37 | 0.28 |
| 75 | 6.29 | K 37% | 0.82 | 1.93 | 1.23 | 1.33 |
| 76 | 6.39 | O 48% | 0.75 | 1.06 | 1.03 | 0.95 |
| 77 | 6.41 | O 50% | 0.29 | 0.52 | 0.84 | 0.55 |
| 78 | 6.48 | O 44% | 1.01 | 0.88 | 0.64 | 0.84 |
| 79 | 6.55 | O 65% | 0.58 | 0.72 | 0.43 | 0.58 |
| 80 | 6.70 | O 67% | −0.46 | 0.24 | 0.46 | 0.08 |
| 81 | 6.74 | O 52% | 0.25 | 0.43 | 0.49 | 0.39 |
| 82 | 6.89 | O 64% | 0.56 | 0.51 | 0.10 | 0.39 |
| 83 | 6.99 | Ta 54% | 0.48 | 0.59 | 0.37 | 0.48 |
| 84 | 6.99 | O 49% | 0.48 | 0.59 | 0.37 | 0.48 |
| 85 | 7.09 | O 54% | 0.05 | 0.47 | 0.16 | 0.23 |
| 86 | 7.17 | O 46% | 0.68 | 0.44 | 0.12 | 0.41 |
| 87 | 7.24 | O 88% | 0.18 | 0.33 | 0.10 | 0.20 |
| 88 | 7.26 | O 71% | 0.17 | 0.41 | −0.03 | 0.18 |
| 89 | 7.42 | O 58% | 0.34 | 0.50 | 0.38 | 0.41 |
| 90 | 7.55 | O 67% | 0.55 | 0.31 | 0.30 | 0.39 |
| 91 | 7.77 | O 61% | −0.64 | 0.32 | 0.01 | −0.10 |
| 92 | 7.91 | O 90% | 0.62 | 0.51 | 0.60 | 0.58 |
| 93 | 7.94 | O 80% | −0.44 | 0.04 | −0.27 | −0.23 |
| 94 | 8.05 | O 77% | 0.04 | 0.36 | −0.06 | 0.11 |
| 95 | 8.17 | O 74% | −0.01 | 0.72 | 0.11 | 0.27 |
| 96 | 8.18 | O 76% | −0.01 | 0.72 | 0.11 | 0.27 |
| 97 | 8.33 | O 87% | 0.16 | 0.53 | 0.28 | 0.32 |
| 98 | 8.54 | O 80% | 0.19 | 0.05 | −0.05 | 0.06 |
| 99 | 8.62 | O 80% | 0.51 | 0.30 | 0.06 | 0.29 |
| 100 | 8.70 | O 82% | 0.08 | 0.28 | 0.00 | 0.12 |
| 101 | 8.84 | O 94% | −0.22 | −0.01 | −0.12 | −0.12 |
| 102 | 8.94 | O 90% | 0.07 | 0.33 | 0.33 | 0.24 |
| 103 | 8.96 | O 86% | 0.62 | 0.53 | 0.27 | 0.47 |
| 104 | 9.06 | O 92% | 0.42 | 0.48 | 0.11 | 0.34 |
| 105 | 9.07 | O 92% | 0.42 | 0.48 | 0.11 | 0.34 |
| 106 | 9.12 | O 90% | 0.36 | 0.40 | 0.13 | 0.30 |
| 107 | 9.21 | O 89% | 0.19 | 0.44 | −0.02 | 0.20 |
| 108 | 9.31 | O 88% | 0.31 | 0.25 | 0.40 | 0.32 |
| 109 | 9.38 | O 91% | 0.11 | 0.35 | 0.57 | 0.34 |
| 110 | 9.68 | O 90% | −0.19 | 0.31 | 0.03 | 0.05 |
| 111 | 9.83 | O 94% | 0.16 | 0.31 | 0.67 | 0.38 |
| 112 | 10.14 | O 95% | 0.85 | 0.90 | 0.89 | 0.88 |
| 113 | 10.50 | O 95% | 0.51 | 0.81 | 0.58 | 0.63 |
| 114 | 10.63 | O 91% | 0.23 | 0.86 | 0.47 | 0.52 |
| 115 | 10.72 | O 86% | 0.36 | 0.78 | 0.58 | 0.57 |
| 116 | 10.93 | O 93% | 0.61 | 0.54 | 0.41 | 0.52 |
| 117 | 11.09 | O 92% | 0.77 | 0.60 | 0.64 | 0.67 |
| 118 | 11.14 | O 88% | 0.52 | 1.12 | 0.57 | 0.74 |
| 119 | 11.25 | O 87% | 0.43 | 1.14 | 0.73 | 0.77 |
| 120 | 11.49 | O 91% | 0.69 | 1.21 | 0.63 | 0.85 |
| 121 | 11.62 | O 96% | 0.44 | 0.15 | 0.21 | 0.27 |
| 122 | 11.79 | O 97% | 0.70 | 0.63 | 0.20 | 0.51 |
| 123 | 11.81 | O 96% | 0.42 | 0.31 | 0.27 | 0.34 |
| 124 | 12.03 | O 94% | 0.78 | 0.81 | 0.47 | 0.69 |
| 125 | 12.08 | O 95% | 0.76 | 1.06 | 1.87 | 1.23 |
| 126 | 12.35 | O 92% | 0.66 | 0.83 | 1.68 | 1.05 |
| 127 | 12.39 | O 92% | 0.87 | 0.53 | 0.05 | 0.48 |
| 128 | 12.49 | O 96% | 0.87 | 0.16 | −0.26 | 0.26 |
| 129 | 12.81 | O 95% | 0.63 | 1.29 | 1.80 | 1.24 |
| 130 | 12.85 | O 93% | 0.98 | 1.20 | 1.56 | 1.25 |
| 131 | 13.96 | O 94% | 0.82 | 0.78 | 1.36 | 0.99 |
| 132 | 14.14 | O 93% | 0.89 | 0.82 | 1.34 | 1.02 |
| 133 | 15.03 | O 93% | 1.11 | 0.84 | 1.11 | 1.02 |
| 134 | 15.17 | O 94% | 1.01 | 0.76 | 0.94 | 0.90 |
| 135 | 15.71 | O 95% | 1.26 | 1.46 | 1.09 | 1.27 |
| 136 | 15.89 | O 97% | 1.06 | 0.65 | 0.66 | 0.79 |
| 137 | 15.91 | O 93% | 1.06 | 0.93 | 0.86 | 0.95 |
| 138 | 16.17 | O 92% | 1.14 | 1.11 | 0.99 | 1.08 |
| 139 | 16.36 | O 92% | 1.15 | 1.20 | 1.07 | 1.14 |
| 140 | 16.45 | O 95% | 1.28 | 1.31 | 1.06 | 1.22 |
| 141 | 16.63 | O 92% | 1.03 | 1.24 | 0.89 | 1.06 |
| 142 | 16.67 | O 93% | 1.13 | 0.85 | 0.67 | 0.88 |
| 143 | 16.91 | O 96% | 1.31 | 1.02 | 1.12 | 1.15 |
| 144 | 16.97 | O 97% | 0.94 | 0.69 | 0.73 | 0.78 |
| 145 | 17.06 | O 97% | 1.25 | 0.71 | 0.92 | 0.96 |
| 146 | 17.22 | O 96% | 1.37 | 1.05 | 1.14 | 1.19 |
| 147 | 17.48 | O 94% | 1.21 | 1.13 | 0.96 | 1.10 |
| 148 | 17.52 | O 97% | 1.22 | 0.78 | 1.19 | 1.06 |
| 149 | 18.15 | O 98% | 1.03 | 0.69 | 0.82 | 0.85 |
| 150 | 18.26 | O 97% | 1.39 | 1.02 | 0.89 | 1.10 |
| 151 | 18.47 | O 97% | 1.44 | 0.92 | 1.15 | 1.17 |
| 152 | 18.49 | O 97% | 1.23 | 1.22 | 0.92 | 1.12 |
| 153 | 18.53 | O 97% | 0.80 | 0.82 | 0.73 | 0.78 |
| 154 | 18.71 | O 97% | 1.45 | 1.18 | 1.04 | 1.22 |
| 155 | 18.86 | O 97% | 1.35 | 0.91 | 0.98 | 1.08 |
| 156 | 19.04 | O 97% | 1.30 | 1.01 | 1.00 | 1.10 |
| 157 | 19.09 | O 97% | 1.03 | 0.83 | 0.88 | 0.91 |
| 158 | 19.30 | O 95% | 1.28 | 0.93 | 1.16 | 1.12 |
| 159 | 19.42 | O 95% | 1.01 | 0.78 | 0.96 | 0.92 |
| 160 | 19.51 | O 97% | 0.87 | 1.67 | 0.92 | 1.15 |
| 161 | 20.08 | O 97% | 0.69 | 1.48 | 0.89 | 1.02 |
| 162 | 20.16 | O 97% | 0.74 | 1.43 | 0.94 | 1.04 |
| 163 | 20.55 | O 96% | 1.44 | 0.98 | 1.19 | 1.20 |
| 164 | 22.13 | O 96% | 0.81 | 1.07 | 0.66 | 0.85 |
| 165 | 22.27 | O 95% | 0.77 | 1.13 | 0.70 | 0.87 |
| 166 | 22.70 | O 96% | 0.94 | 1.35 | 1.02 | 1.10 |
| 167 | 23.12 | O 95% | 0.85 | 1.11 | 0.86 | 0.94 |
| 168 | 24.13 | O 92% | 0.44 | 0.84 | 0.63 | 0.64 |
| 169 | 24.40 | O 96% | 0.65 | 1.02 | 0.71 | 0.79 |
| 170 | 24.71 | O 97% | 0.69 | 0.80 | 0.73 | 0.74 |
| 171 | 25.37 | O 94% | 0.33 | 0.74 | 0.51 | 0.53 |
| 172 | 25.71 | O 100% | 1.06 | 0.66 | 0.87 | 0.86 |
| 173 | 26.15 | O 98% | 1.03 | 0.67 | 0.77 | 0.83 |
| 174 | 26.67 | O 98% | 0.88 | 0.76 | 0.79 | 0.81 |
| 175 | 26.86 | O 97% | 0.81 | 0.82 | 0.84 | 0.82 |
| 176 | 27.14 | O 98% | 0.90 | 0.55 | 0.67 | 0.71 |
| 177 | 27.72 | O 99% | 0.96 | 0.69 | 0.84 | 0.83 |
| 178 | 27.79 | O 97% | 0.69 | 0.62 | 0.71 | 0.67 |
| 179 | 27.93 | O 97% | 0.96 | 0.77 | 0.83 | 0.85 |
| 180 | 28.85 | O 98% | 0.84 | 0.52 | 0.70 | 0.69 |

Over the whole mesh, with the branches numbered by frequency at each wave vector:

| Branch | Range (THz) | Mean γ | Its standard deviation | Heat capacity at 300 K (k) | Mostly |
| --- | --- | --- | --- | --- | --- |
| 1 | 0.08i to 1.20 | −2.33 | 1.66 | 0.993 | Ta 55% |
| 2 | 0.26 to 1.24 | −1.45 | 0.98 | 0.998 | Ta 50% |
| 3 | 0.41 to 1.29 | −1.88 | 1.21 | 0.997 | Ta 46% |
| 4 | 1.06 to 1.32 | −2.09 | 1.22 | 0.997 | Ta 43% |
| 5 | 1.14 to 1.46 | −1.43 | 0.80 | 0.996 | Ta 45% |
| 6 | 1.31 to 1.57 | −0.99 | 0.69 | 0.996 | Ta 42% |
| 7 | 1.38 to 1.66 | −0.30 | 0.64 | 0.995 | Ta 41% |
| 8 | 1.54 to 1.73 | 0.08 | 0.48 | 0.994 | Ta 31% |
| 9 | 1.58 to 1.84 | 0.12 | 0.33 | 0.994 | Au 30% |
| 10 | 1.69 to 1.91 | 0.31 | 0.29 | 0.993 | Au 32% |
| 11 | 1.78 to 1.98 | 0.59 | 0.39 | 0.992 | Au 43% |
| 12 | 1.86 to 2.05 | 0.60 | 0.29 | 0.992 | Au 47% |
| 13 | 1.93 to 2.16 | 0.76 | 0.26 | 0.991 | Au 44% |
| 14 | 2.00 to 2.20 | 0.74 | 0.26 | 0.991 | Au 42% |
| 15 | 2.07 to 2.24 | 0.82 | 0.21 | 0.990 | Au 43% |
| 16 | 2.11 to 2.29 | 0.77 | 0.23 | 0.990 | Au 44% |
| 17 | 2.15 to 2.33 | 0.72 | 0.24 | 0.989 | Au 43% |
| 18 | 2.23 to 2.36 | 0.80 | 0.23 | 0.989 | Au 41% |
| 19 | 2.25 to 2.40 | 0.79 | 0.20 | 0.989 | Au 41% |
| 20 | 2.30 to 2.45 | 0.85 | 0.25 | 0.988 | Au 39% |
| 21 | 2.33 to 2.49 | 0.78 | 0.24 | 0.988 | Au 35% |
| 22 | 2.36 to 2.59 | 0.78 | 0.25 | 0.987 | Ta 34% |
| 23 | 2.45 to 2.66 | 0.80 | 0.25 | 0.986 | Ta 37% |
| 24 | 2.51 to 2.72 | 0.74 | 0.22 | 0.985 | Ta 37% |
| 25 | 2.59 to 2.77 | 0.73 | 0.24 | 0.985 | Ta 36% |
| 26 | 2.70 to 2.84 | 0.64 | 0.27 | 0.984 | Ta 31% |
| 27 | 2.74 to 2.86 | 0.76 | 0.26 | 0.983 | Rb 34% |
| 28 | 2.78 to 2.91 | 0.87 | 0.24 | 0.983 | Rb 34% |
| 29 | 2.85 to 2.96 | 0.92 | 0.32 | 0.982 | Rb 32% |
| 30 | 2.89 to 3.03 | 0.95 | 0.29 | 0.982 | Rb 30% |
| 31 | 2.95 to 3.08 | 1.11 | 0.29 | 0.981 | Rb 28% |
| 32 | 3.00 to 3.15 | 1.06 | 0.38 | 0.980 | Rb 27% |
| 33 | 3.05 to 3.21 | 1.18 | 0.35 | 0.979 | Ta 26% |
| 34 | 3.10 to 3.29 | 1.16 | 0.33 | 0.979 | Ta 26% |
| 35 | 3.16 to 3.31 | 1.19 | 0.32 | 0.978 | K 27% |
| 36 | 3.23 to 3.40 | 1.27 | 0.37 | 0.977 | Ta 29% |
| 37 | 3.29 to 3.46 | 1.32 | 0.34 | 0.976 | Ta 28% |
| 38 | 3.36 to 3.52 | 1.47 | 0.34 | 0.975 | K 30% |
| 39 | 3.43 to 3.58 | 1.45 | 0.40 | 0.974 | K 34% |
| 40 | 3.49 to 3.66 | 1.37 | 0.44 | 0.974 | K 35% |
| 41 | 3.53 to 3.71 | 1.29 | 0.42 | 0.973 | K 35% |
| 42 | 3.59 to 3.80 | 1.15 | 0.50 | 0.972 | K 37% |
| 43 | 3.63 to 3.85 | 1.25 | 0.46 | 0.971 | K 36% |
| 44 | 3.66 to 3.93 | 1.20 | 0.55 | 0.970 | K 32% |
| 45 | 3.70 to 3.97 | 1.14 | 0.48 | 0.969 | K 31% |
| 46 | 3.80 to 4.03 | 1.03 | 0.54 | 0.968 | Ta 28% |
| 47 | 3.90 to 4.10 | 0.81 | 0.56 | 0.967 | Ta 30% |
| 48 | 3.95 to 4.20 | 1.06 | 0.46 | 0.965 | Ta 32% |
| 49 | 4.07 to 4.30 | 1.01 | 0.41 | 0.964 | Ta 31% |
| 50 | 4.15 to 4.35 | 0.93 | 0.43 | 0.962 | Ta 33% |
| 51 | 4.24 to 4.44 | 1.09 | 0.28 | 0.961 | Ta 35% |
| 52 | 4.34 to 4.53 | 1.11 | 0.29 | 0.959 | Ta 34% |
| 53 | 4.46 to 4.69 | 1.13 | 0.31 | 0.957 | Ta 40% |
| 54 | 4.53 to 4.77 | 1.01 | 0.23 | 0.955 | Ta 44% |
| 55 | 4.65 to 4.83 | 1.00 | 0.28 | 0.953 | Ta 44% |
| 56 | 4.72 to 4.91 | 0.98 | 0.27 | 0.952 | Ta 46% |
| 57 | 4.80 to 5.05 | 0.94 | 0.27 | 0.951 | Ta 44% |
| 58 | 4.85 to 5.09 | 0.94 | 0.32 | 0.949 | Ta 46% |
| 59 | 4.95 to 5.18 | 0.91 | 0.29 | 0.947 | Ta 46% |
| 60 | 5.03 to 5.28 | 0.73 | 0.29 | 0.945 | Ta 42% |
| 61 | 5.14 to 5.34 | 0.68 | 0.33 | 0.944 | Ta 43% |
| 62 | 5.19 to 5.43 | 0.52 | 0.30 | 0.942 | Ta 43% |
| 63 | 5.26 to 5.49 | 0.57 | 0.29 | 0.940 | Ta 44% |
| 64 | 5.38 to 5.57 | 0.52 | 0.39 | 0.939 | O 45% |
| 65 | 5.44 to 5.64 | 0.50 | 0.41 | 0.937 | O 44% |
| 66 | 5.51 to 5.69 | 0.46 | 0.42 | 0.936 | O 44% |
| 67 | 5.59 to 5.81 | 0.60 | 0.38 | 0.934 | O 42% |
| 68 | 5.65 to 5.91 | 0.61 | 0.38 | 0.932 | O 44% |
| 69 | 5.73 to 5.97 | 0.68 | 0.30 | 0.930 | O 43% |
| 70 | 5.84 to 6.03 | 0.73 | 0.29 | 0.928 | O 44% |
| 71 | 5.94 to 6.13 | 0.63 | 0.33 | 0.926 | O 47% |
| 72 | 5.99 to 6.21 | 0.56 | 0.27 | 0.924 | O 49% |
| 73 | 6.07 to 6.34 | 0.75 | 0.21 | 0.921 | O 45% |
| 74 | 6.23 to 6.41 | 0.65 | 0.23 | 0.919 | O 48% |
| 75 | 6.29 to 6.46 | 0.64 | 0.26 | 0.917 | O 47% |
| 76 | 6.36 to 6.54 | 0.49 | 0.30 | 0.916 | O 51% |
| 77 | 6.42 to 6.64 | 0.46 | 0.28 | 0.914 | O 51% |
| 78 | 6.46 to 6.71 | 0.49 | 0.23 | 0.912 | O 51% |
| 79 | 6.54 to 6.78 | 0.45 | 0.21 | 0.910 | O 53% |
| 80 | 6.59 to 6.88 | 0.44 | 0.17 | 0.908 | O 52% |
| 81 | 6.65 to 6.97 | 0.47 | 0.20 | 0.906 | O 52% |
| 82 | 6.79 to 7.02 | 0.61 | 0.20 | 0.904 | O 47% |
| 83 | 6.91 to 7.12 | 0.41 | 0.20 | 0.901 | O 58% |
| 84 | 7.00 to 7.21 | 0.43 | 0.19 | 0.899 | O 59% |
| 85 | 7.06 to 7.27 | 0.35 | 0.19 | 0.897 | O 60% |
| 86 | 7.11 to 7.37 | 0.35 | 0.18 | 0.895 | O 60% |
| 87 | 7.24 to 7.47 | 0.25 | 0.14 | 0.893 | O 65% |
| 88 | 7.27 to 7.54 | 0.19 | 0.15 | 0.891 | O 70% |
| 89 | 7.42 to 7.60 | 0.24 | 0.19 | 0.888 | O 63% |
| 90 | 7.47 to 7.73 | 0.22 | 0.15 | 0.885 | O 66% |
| 91 | 7.59 to 7.87 | 0.09 | 0.13 | 0.881 | O 69% |
| 92 | 7.77 to 7.99 | 0.18 | 0.14 | 0.877 | O 80% |
| 93 | 7.89 to 8.09 | 0.14 | 0.14 | 0.874 | O 79% |
| 94 | 7.95 to 8.17 | 0.18 | 0.18 | 0.872 | O 76% |
| 95 | 8.10 to 8.30 | 0.27 | 0.17 | 0.868 | O 78% |
| 96 | 8.15 to 8.40 | 0.23 | 0.17 | 0.866 | O 80% |
| 97 | 8.31 to 8.51 | 0.25 | 0.12 | 0.862 | O 83% |
| 98 | 8.38 to 8.63 | 0.27 | 0.11 | 0.859 | O 85% |
| 99 | 8.53 to 8.71 | 0.28 | 0.07 | 0.856 | O 87% |
| 100 | 8.66 to 8.82 | 0.22 | 0.10 | 0.852 | O 89% |
| 101 | 8.73 to 8.91 | 0.14 | 0.14 | 0.850 | O 91% |
| 102 | 8.80 to 8.97 | 0.17 | 0.16 | 0.847 | O 90% |
| 103 | 8.87 to 9.06 | 0.22 | 0.10 | 0.845 | O 90% |
| 104 | 8.94 to 9.11 | 0.22 | 0.09 | 0.843 | O 90% |
| 105 | 9.02 to 9.22 | 0.24 | 0.10 | 0.840 | O 89% |
| 106 | 9.09 to 9.28 | 0.25 | 0.10 | 0.838 | O 90% |
| 107 | 9.18 to 9.35 | 0.25 | 0.09 | 0.835 | O 89% |
| 108 | 9.22 to 9.49 | 0.24 | 0.07 | 0.832 | O 89% |
| 109 | 9.31 to 9.79 | 0.19 | 0.07 | 0.827 | O 90% |
| 110 | 9.64 to 9.93 | 0.37 | 0.16 | 0.818 | O 93% |
| 111 | 9.83 to 10.12 | 0.37 | 0.14 | 0.813 | O 93% |
| 112 | 9.96 to 10.25 | 0.58 | 0.20 | 0.808 | O 94% |
| 113 | 10.20 to 10.57 | 0.71 | 0.20 | 0.799 | O 92% |
| 114 | 10.35 to 10.75 | 0.66 | 0.14 | 0.793 | O 91% |
| 115 | 10.56 to 10.88 | 0.62 | 0.16 | 0.787 | O 89% |
| 116 | 10.80 to 11.07 | 0.68 | 0.13 | 0.780 | O 89% |
| 117 | 11.00 to 11.20 | 0.64 | 0.11 | 0.775 | O 90% |
| 118 | 11.13 to 11.43 | 0.72 | 0.10 | 0.768 | O 89% |
| 119 | 11.27 to 11.53 | 0.67 | 0.12 | 0.763 | O 91% |
| 120 | 11.40 to 11.68 | 0.70 | 0.14 | 0.759 | O 92% |
| 121 | 11.53 to 11.76 | 0.47 | 0.15 | 0.755 | O 95% |
| 122 | 11.66 to 11.82 | 0.47 | 0.12 | 0.751 | O 95% |
| 123 | 11.79 to 11.95 | 0.41 | 0.11 | 0.748 | O 97% |
| 124 | 11.93 to 12.14 | 0.78 | 0.19 | 0.741 | O 94% |
| 125 | 12.02 to 12.33 | 0.91 | 0.17 | 0.737 | O 94% |
| 126 | 12.26 to 12.42 | 0.50 | 0.13 | 0.730 | O 95% |
| 127 | 12.34 to 12.54 | 0.77 | 0.20 | 0.727 | O 93% |
| 128 | 12.45 to 12.77 | 0.57 | 0.23 | 0.722 | O 93% |
| 129 | 12.77 to 12.91 | 1.24 | 0.05 | 0.712 | O 94% |
| 130 | 12.86 to 13.24 | 1.21 | 0.09 | 0.705 | O 94% |
| 131 | 13.91 to 14.10 | 0.97 | 0.01 | 0.670 | O 94% |
| 132 | 14.13 to 14.44 | 0.99 | 0.02 | 0.660 | O 93% |
| 133 | 14.95 to 15.09 | 1.02 | 0.02 | 0.631 | O 93% |
| 134 | 15.09 to 15.29 | 0.93 | 0.04 | 0.624 | O 94% |
| 135 | 15.61 to 15.72 | 1.27 | 0.04 | 0.608 | O 95% |
| 136 | 15.82 to 15.98 | 0.85 | 0.05 | 0.599 | O 96% |
| 137 | 15.93 to 16.14 | 0.91 | 0.08 | 0.595 | O 95% |
| 138 | 16.03 to 16.34 | 0.98 | 0.05 | 0.589 | O 92% |
| 139 | 16.32 to 16.53 | 1.16 | 0.06 | 0.580 | O 93% |
| 140 | 16.44 to 16.60 | 1.15 | 0.10 | 0.576 | O 94% |
| 141 | 16.57 to 16.73 | 0.97 | 0.08 | 0.572 | O 93% |
| 142 | 16.63 to 16.99 | 1.03 | 0.08 | 0.567 | O 93% |
| 143 | 16.92 to 17.08 | 1.21 | 0.13 | 0.560 | O 95% |
| 144 | 16.98 to 17.27 | 0.91 | 0.10 | 0.554 | O 96% |
| 145 | 17.07 to 17.33 | 1.00 | 0.11 | 0.550 | O 96% |
| 146 | 17.23 to 17.42 | 1.08 | 0.08 | 0.546 | O 95% |
| 147 | 17.38 to 17.74 | 0.96 | 0.11 | 0.541 | O 95% |
| 148 | 17.53 to 18.14 | 0.96 | 0.07 | 0.531 | O 96% |
| 149 | 18.12 to 18.33 | 0.94 | 0.09 | 0.515 | O 97% |
| 150 | 18.21 to 18.50 | 1.19 | 0.10 | 0.509 | O 97% |
| 151 | 18.47 to 18.55 | 1.14 | 0.13 | 0.505 | O 97% |
| 152 | 18.51 to 18.66 | 1.07 | 0.13 | 0.503 | O 97% |
| 153 | 18.57 to 18.74 | 1.08 | 0.10 | 0.499 | O 97% |
| 154 | 18.68 to 18.88 | 1.13 | 0.13 | 0.496 | O 97% |
| 155 | 18.83 to 19.02 | 0.98 | 0.07 | 0.490 | O 97% |
| 156 | 18.94 to 19.17 | 0.99 | 0.09 | 0.486 | O 97% |
| 157 | 19.02 to 19.34 | 1.01 | 0.07 | 0.480 | O 96% |
| 158 | 19.22 to 19.42 | 1.05 | 0.06 | 0.476 | O 96% |
| 159 | 19.40 to 19.57 | 1.09 | 0.05 | 0.471 | O 96% |
| 160 | 19.51 to 20.11 | 1.04 | 0.04 | 0.457 | O 97% |
| 161 | 20.04 to 20.18 | 1.03 | 0.01 | 0.449 | O 97% |
| 162 | 20.16 to 20.56 | 1.16 | 0.09 | 0.438 | O 97% |
| 163 | 20.52 to 21.88 | 0.96 | 0.13 | 0.423 | O 96% |
| 164 | 21.23 to 22.55 | 0.82 | 0.05 | 0.391 | O 95% |
| 165 | 22.18 to 22.98 | 0.87 | 0.12 | 0.370 | O 95% |
| 166 | 22.70 to 23.25 | 0.93 | 0.11 | 0.359 | O 95% |
| 167 | 23.05 to 23.76 | 0.89 | 0.08 | 0.347 | O 94% |
| 168 | 23.82 to 24.64 | 0.72 | 0.05 | 0.322 | O 94% |
| 169 | 24.36 to 25.06 | 0.72 | 0.04 | 0.313 | O 95% |
| 170 | 24.70 to 25.32 | 0.69 | 0.05 | 0.303 | O 96% |
| 171 | 25.35 to 25.73 | 0.65 | 0.10 | 0.292 | O 96% |
| 172 | 25.56 to 26.15 | 0.79 | 0.05 | 0.284 | O 98% |
| 173 | 26.07 to 26.59 | 0.82 | 0.03 | 0.272 | O 98% |
| 174 | 26.66 to 26.86 | 0.80 | 0.02 | 0.260 | O 98% |
| 175 | 26.80 to 27.09 | 0.83 | 0.02 | 0.257 | O 97% |
| 176 | 27.14 to 27.62 | 0.77 | 0.04 | 0.247 | O 98% |
| 177 | 27.57 to 27.75 | 0.82 | 0.03 | 0.240 | O 99% |
| 178 | 27.70 to 27.97 | 0.81 | 0.06 | 0.237 | O 98% |
| 179 | 27.88 to 28.35 | 0.73 | 0.06 | 0.232 | O 97% |
| 180 | 28.76 to 28.90 | 0.70 | 0.01 | 0.215 | O 98% |

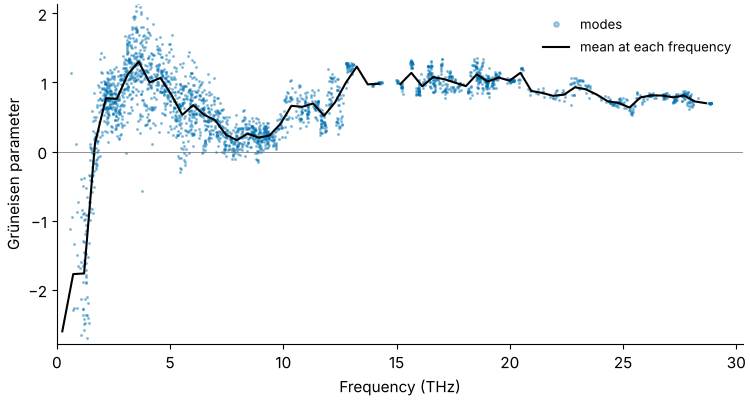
The volume Grüneisen parameters of 2,500 modes of S45 picked at random from the mesh, of which 18 lie outside the plot. A positive one softens as the crystal swells. Modes with a negative one hold 7.0% of the heat capacity at 300 K.

#### Expansion to first order

Warming at a fixed cell builds up a thermal pressure, positive in compression, whose slope with temperature is Σ c·γᵢ/V over the modes, where c is a mode's heat capacity. Letting the cell yield turns that into α = S·Σ c·γ/V. At 300 K, Cv = 2.3512 k per atom and V = 15.635 Å³ per atom, so Cv/V = 2.0763 MPa/K.

| Direction | γ, weighted by heat capacity | Thermal pressure's slope (MPa/K) | α (10⁻⁶/K) |
| --- | --- | --- | --- |
| xx | 0.546 | 1.134 | 1.83 |
| yy | 0.771 | 1.601 | 11.50 |
| zz | 0.545 | 1.132 | 4.08 |
| yz | −0.180 | −0.375 | −12.35 |
| xz | 0.028 | 0.057 | 11.50 |
| xy | −0.060 | −0.125 | −20.97 |

The first three add up to a volume coefficient of 17.4×10⁻⁶/K, and the shears are engineering strains. The tensor's principal values are −5.2, 0.6, 22.1×10⁻⁶/K. Zero-point motion alone swells the static cell by 0.51% in volume. The heat capacity at constant pressure adds T·V·α·C·α, which is 0.0112 k per atom at 300 K.

| T (K) | γ = αBV/Cv | α along a (10⁻⁶/K) | along b | along c | α volume | Volume over the static one (%) | Cp (J/(K mol of atoms)) |
| --- | --- | --- | --- | --- | --- | --- | --- |
| 30 | 0.462 | −0.43 | 3.78 | 0.23 | 1.30 | 0.513 | 2.237 |
| 40 | 0.644 | −0.37 | 5.76 | 0.95 | 2.88 | 0.515 | 3.566 |
| 50 | 0.723 | −0.27 | 7.45 | 1.66 | 4.41 | 0.518 | 4.854 |
| 75 | 0.764 | −0.03 | 10.63 | 3.00 | 7.42 | 0.533 | 7.738 |
| 100 | 0.752 | 0.16 | 12.76 | 3.85 | 9.54 | 0.555 | 10.120 |
| 125 | 0.737 | 0.36 | 14.23 | 4.46 | 11.16 | 0.581 | 12.081 |
| 150 | 0.727 | 0.58 | 15.29 | 4.93 | 12.50 | 0.610 | 13.722 |
| 200 | 0.716 | 1.05 | 16.67 | 5.65 | 14.62 | 0.678 | 16.308 |
| 250 | 0.712 | 1.47 | 17.51 | 6.17 | 16.21 | 0.756 | 18.218 |
| 300 | 0.709 | 1.83 | 18.05 | 6.56 | 17.41 | 0.840 | 19.642 |
| 350 | 0.708 | 2.10 | 18.41 | 6.85 | 18.30 | 0.929 | 20.714 |
| 400 | 0.707 | 2.32 | 18.67 | 7.07 | 18.98 | 1.022 | 21.531 |
| 450 | 0.706 | 2.49 | 18.86 | 7.23 | 19.49 | 1.119 | 22.163 |
| 500 | 0.705 | 2.63 | 19.00 | 7.36 | 19.90 | 1.217 | 22.659 |
| 600 | 0.705 | 2.82 | 19.19 | 7.54 | 20.46 | 1.419 | 23.376 |
| 700 | 0.704 | 2.95 | 19.31 | 7.66 | 20.84 | 1.626 | 23.860 |
| 800 | 0.704 | 3.04 | 19.38 | 7.74 | 21.09 | 1.835 | 24.206 |
| 900 | 0.703 | 3.10 | 19.44 | 7.80 | 21.27 | 2.047 | 24.464 |
| 1000 | 0.703 | 3.15 | 19.48 | 7.84 | 21.40 | 2.261 | 24.666 |

Under 30 K the mesh is too coarse for the few modes that count.

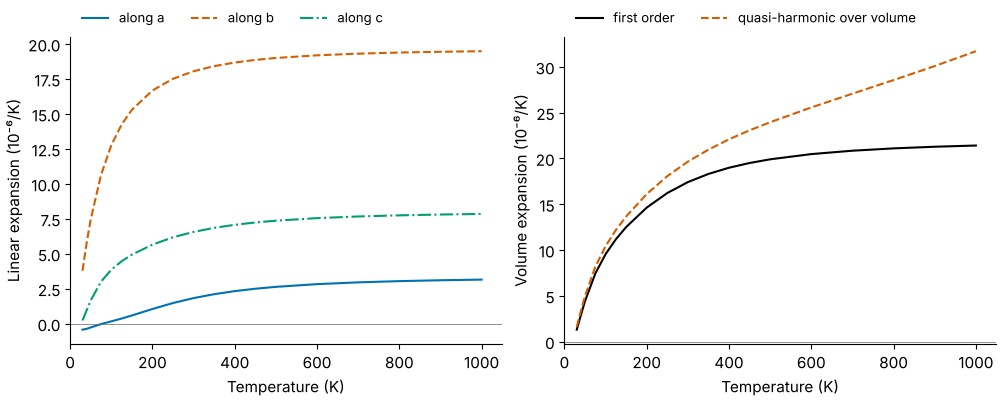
The coefficients of thermal expansion of S45, along the conventional cell's axes to first order (left) and of its volume (right). The quasi-harmonic curve ends where its least free energy leaves the volumes in the fit, or at 1,000 K.

#### The quasi-harmonic approximation over volume

At each of these volumes the cell's shape and the atoms were relaxed in the static potential, and the phonons were calculated again. Energies are in meV per atom, the static one being measured from the static minimum.

| Change (%) | Volume (Å³/atom) | Static energy | Static pressure (GPa) | Lowest mode (THz) | Mean (THz) | Phonons' free energy at 0 K | 300 K | 600 K | 900 K | In the fit |
| --- | --- | --- | --- | --- | --- | --- | --- | --- | --- | --- |
| −3.5 | 15.088 | 5.23 | 3.099 | 0.15i | 10.209 | 63.33 | 26.38 | −72.83 | −208.95 | yes |
| −2.0 | 15.322 | 1.69 | 1.747 | 0.12i | 10.112 | 62.73 | 25.46 | −74.35 | −211.14 | yes |
| −1.0 | 15.478 | 0.42 | 0.861 | 0.10i | 10.045 | 62.31 | 24.81 | −75.44 | −212.70 | yes |
| 0.0 | 15.635 | 0.00 | 0.000 | 0.08i | 9.977 | 61.89 | 24.13 | −76.58 | −214.34 | yes |
| 1.0 | 15.791 | 0.41 | −0.830 | 0.08i | 9.908 | 61.47 | 23.42 | −77.80 | −216.10 | yes |
| 2.0 | 15.947 | 1.61 | −1.626 | 0.01i | 9.840 | 61.04 | 22.69 | −79.03 | −217.89 | yes |
| 3.5 | 16.182 | 4.82 | −2.748 | 0.04 | 9.740 | 60.42 | 21.57 | −80.98 | −220.71 | yes |
| 5.0 | 16.416 | 9.61 | −3.778 | 0.06 | 9.641 | 59.81 | 20.39 | −83.05 | −223.72 | yes |
| 7.0 | 16.729 | 18.20 | −4.999 | 0.07 | 9.513 | 59.02 | 18.72 | −86.00 | −228.04 | yes |
| 9.5 | 17.120 | 31.96 | −6.202 | 0.00 | 9.368 | 58.11 | 16.44 | −90.18 | −234.18 | yes |

Modes that are imaginary or under 0.1 THz are left out of the sums, and take their entropy with them. So the fit uses the longest run of volumes round the static one in which a real lowest mode keeps a third of its frequency, the share that is left out changes by under 0.05%, the cell relaxed, and the results lie on smooth curves.

The static energy is fitted by a third-order Birch–Murnaghan curve, which gives the calculated pressures within 0.15 GPa, and the phonons' free energy by a parabola, which misses it at 300 K by at most 0.025 meV per atom. Their sum F is least at the equilibrium volume. There B = V·∂²F/∂V², α = (∂s/∂V)/B with s the entropy, and Cp = Cv + T·V·B·α².

| T (K) | Volume (Å³/atom) | B (GPa) | α volume (10⁻⁶/K) | The same to first order | Cp (J/(K mol of atoms)) |
| --- | --- | --- | --- | --- | --- |
| 0 | 15.7090 | 83.3 | 0.0 | 0.0 | 0.000 |
| 50 | 15.7105 | 83.0 | 5.0 | 4.4 | 4.883 |
| 75 | 15.7130 | 82.6 | 8.1 | 7.4 | 7.768 |
| 100 | 15.7166 | 82.3 | 10.4 | 9.5 | 10.148 |
| 125 | 15.7212 | 81.9 | 12.2 | 11.2 | 12.109 |
| 150 | 15.7262 | 81.5 | 13.7 | 12.5 | 13.751 |
| 200 | 15.7379 | 80.6 | 16.1 | 14.6 | 16.340 |
| 250 | 15.7511 | 79.8 | 18.1 | 16.2 | 18.252 |
| 300 | 15.7664 | 78.9 | 19.6 | 17.4 | 19.679 |
| 350 | 15.7821 | 78.0 | 21.0 | 18.3 | 20.754 |
| 400 | 15.7994 | 77.1 | 22.1 | 19.0 | 21.574 |
| 450 | 15.8172 | 76.2 | 23.1 | 19.5 | 22.210 |
| 500 | 15.8355 | 75.2 | 23.9 | 19.9 | 22.712 |
| 600 | 15.8751 | 73.3 | 25.6 | 20.5 | 23.446 |
| 700 | 15.9168 | 71.3 | 27.1 | 20.8 | 23.955 |
| 800 | 15.9610 | 69.3 | 28.5 | 21.1 | 24.335 |
| 900 | 16.0077 | 67.3 | 30.1 | 21.3 | 24.639 |
| 1000 | 16.0575 | 65.2 | 31.7 | 21.4 | 24.898 |

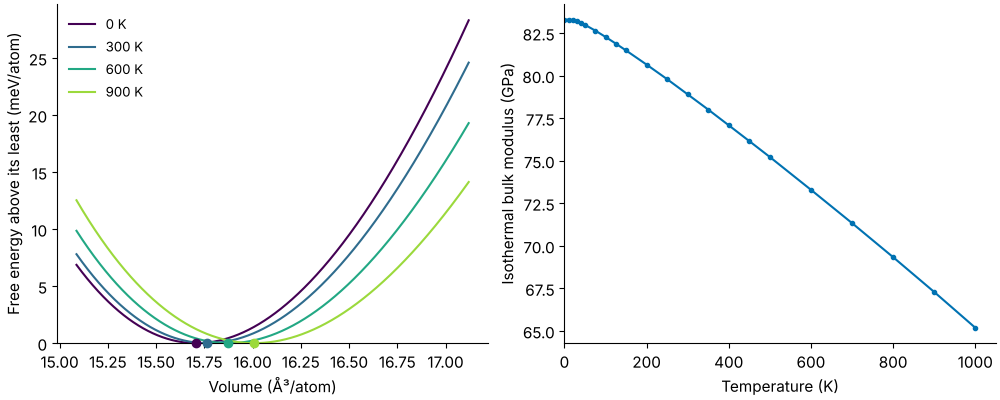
The fitted quasi-harmonic free energy of S45 against volume, each curve measured from its own lowest value, with a dot on each minimum that lies inside the range (left). The bulk modulus is the curvature at the minimum (right).

#### Error bars

The first-order calculation was repeated with a supercell of 1260 atoms, a mesh of 6×6×4 and strains of ±1.0%. Its lowest mode is 0.25i THz. At 300 K the two runs give the following.

| Run | α along a (10⁻⁶/K) | along b | along c | α volume | γ = αBV/Cv | Static B (GPa) | Cp (J/(K mol of atoms)) | Entropy (J/(K mol of atoms)) |
| --- | --- | --- | --- | --- | --- | --- | --- | --- |
| Main | 1.83 | 18.05 | 6.56 | 17.41 | 0.71 | 84.60 | 19.64 | 24.26 |
| Repeated | 1.65 | 17.98 | 6.09 | 17.16 | 0.70 | 84.56 | 19.64 | 24.28 |

The fit over volume was repeated without an outer volume.

| Fit | B (GPa) | α volume (10⁻⁶/K) |
| --- | --- | --- |
| All volumes | 78.90 | 19.64 |
| Without the smallest | 80.28 | 19.08 |
| Without the largest | 78.90 | 19.68 |

| Value | Source | Arithmetic | Change |
| --- | --- | --- | --- |
| Volume expansion, first order (10⁻⁶/K) | supercell, mesh and strain | 17.16 − 17.41 | −0.25 |
| Volume expansion, first order (10⁻⁶/K) | the two theories | 19.64 − 17.41 | 2.23 |
| Volume expansion, quasi-harmonic over volume (10⁻⁶/K) | the two theories | 17.41 − 19.64 | −2.23 |
| Volume expansion, quasi-harmonic over volume (10⁻⁶/K) | the fit's range | 19.08 − 19.64 | −0.56 |
| Grüneisen parameter, αBV/Cv | supercell, mesh and strain | 0.70 − 0.71 | −0.01 |
| Grüneisen parameter, αBV/Cv | the two theories | 2.23 × 0.0407, which is BV/Cv in 10⁶ K | 0.09 |
| Cp (J/(K mol of atoms)) | supercell, mesh and strain | 19.64 − 19.64 | 0.00 |
| Cp (J/(K mol of atoms)) | the expansion's bar | 2 × 2.24/27.89 × 0.09, which is Cp − Cv; 27.89 is the sum of the principal expansions without their signs | 0.01 |
| Vibrational entropy (J/(K mol of atoms)) | supercell, mesh and strain | 24.28 − 24.26 | 0.02 |
| Static bulk modulus (GPa) | supercell, mesh and strain | 84.56 − 84.60 | −0.04 |
| Bulk modulus, quasi-harmonic over volume (GPa) | the fit's range | 80.28 − 78.90 | 1.38 |

A value's bar is the root of the sum of the squares of its changes, and at least one in the last place that is printed.

### The polymorph's values

| At 300 K | Value | Error bar | The bar covers |
| --- | --- | --- | --- |
| Volume expansion, first order (10⁻⁶/K) | 17.4 | ±2.2 | supercell, mesh and strain; the two theories |
| Volume expansion, quasi-harmonic over volume (10⁻⁶/K) | 19.6 | ±2.3 | the two theories; the fit's range |
| Grüneisen parameter, αBV/Cv | 0.71 | ±0.09 | supercell, mesh and strain; the two theories |
| Cp (J/(K mol of atoms)) | 19.64 | ±0.01 | supercell, mesh and strain; the expansion's bar |
| Vibrational entropy (J/(K mol of atoms)) | 24.26 | ±0.02 | supercell, mesh and strain |
| Static bulk modulus (GPa) | 84.6 | ±0.1 | supercell, mesh and strain |
| Bulk modulus, quasi-harmonic over volume (GPa) | 78.9 | ±1.4 | the fit's range |
| Cp (J/(g K)) | 0.292 | ±0.001 | supercell, mesh and strain; the expansion's bar |
| Debye temperature of the hot limit, from the mean square frequency (K) | 768 | not calculated | nothing |

The linear expansion of S45 at 300 K, to first order and in 10⁻⁶/K, is:

| Run | Along a | Along b | Along c | Least principal value | Middle | Greatest |
| --- | --- | --- | --- | --- | --- | --- |
| Main | 1.8 | 18.0 | 6.6 | −5.2 | 0.6 | 22.1 |
| Repeated with other settings | 1.6 | 18.0 | 6.1 | −5.5 | 1.0 | 21.7 |

As a test, six supercells were drawn from the harmonic phonons' own distribution of displacements, with zero-point motion. This is the rms force that the harmonic constants miss in them, as a share of the whole, at the first of 100, 300 and 600 K where it passes 40%. The test's supercell is smaller than the phonons', and has harmonic constants of its own. A large share need not shift an element's mean frequency much.

| T (K) | All atoms of S45 | O | K | Rb | Ta | Au |
| --- | --- | --- | --- | --- | --- | --- |
| 600 | 31% | 29% | 38% | 44% | 33% | 26% |

No bar covers anharmonicity beyond the quasi-harmonic level or the functional's error. With the force constants interpolated between the supercell's own wave vectors, S45 has imaginary modes down to 0.12i THz, which are left out of any sum that meets them. At q = (−1/13, −1/13, 1/13) in the conventional cell's reciprocal axes, interpolation gives 0.12i THz, and a supercell that holds that wave vector gives 0.27 THz. So that mode is an artefact of the interpolation. For Rb in S45 44% of the rms force isn't harmonic at 600 K, so that element's motion is rough from there. No separate long-range electric term is added to the phonons, so the splitting of longitudinal from transverse optical modes is missing at Γ and rough near it. Values above room temperature assume that the phase survives.

## Inelastic neutron scattering of polymorph S45

The phonons here are calculated in the learned interatomic potential that was used for the structure search.

A neutron that creates a phonon loses that phonon's energy, so the scattering at each momentum transfer Q maps the spectrum. For one mode of angular frequency ω and eigenvector e, the strength is |Σ b·exp(−Q·U·Q/2)·(Q·e)/√m|²·(n + 1)·ħ/(2ω). Σ runs over the primitive cell's N atoms, b is the natural element's coherent scattering length in pymatgen's table, U the atom's mean square displacement, m its mass and n the mode's occupation. The dynamical matrix is taken at Q with the atoms' positions in its phases, so e already holds the phase factor through which the atoms interfere. S(Q, E) is the sum of the strengths in an energy bin, averaged over the directions of Q, and divided by N and by the bin's width. Modes under 0.1 THz are left out.

### Polymorph S45

The phonons are the learned potential's, from a supercell of 2760 atoms. In each of 40 shells of Q, 0.25 1/Å thick, 100 vectors were drawn at random. The table gives S(Q, E) in thousandths of fm² per meV and atom, averaged over ranges of Q in 1/Å. Empty rows are skipped. Below the optical modes the scattering comes from few of the vectors, and is the least sure. Warming fills the low modes, but its thermal factor also weakens every one-phonon line, so the warm spectrum can lie under the cold one at high energies.

| Energy (meV) | 20 K, Q 0 to 2 | 20 K, Q 2 to 4 | 20 K, Q 4 to 6 | 20 K, Q 6 to 8 | 20 K, Q 8 to 10 | 300 K, Q 2 to 10 |
| --- | --- | --- | --- | --- | --- | --- |
| 0.0 to 2.6 | 0.7 | 8.8 | 9.5 | 23.4 | 29.4 | 128.9 |
| 2.6 to 5.2 | 1.8 | 20.8 | 51.3 | 112.7 | 161.1 | 352.5 |
| 5.2 to 7.8 | 2.3 | 23.9 | 64.6 | 116.6 | 173.1 | 266.2 |
| 7.8 to 10.4 | 2.8 | 23.3 | 63.8 | 117.6 | 173.6 | 200.4 |
| 10.4 to 12.9 | 2.1 | 22.2 | 58.5 | 107.6 | 154.9 | 147.4 |
| 12.9 to 15.5 | 1.6 | 18.0 | 47.1 | 87.6 | 119.1 | 102.6 |
| 15.5 to 18.1 | 1.4 | 15.3 | 38.9 | 77.0 | 101.7 | 79.4 |
| 18.1 to 20.7 | 1.4 | 11.3 | 30.3 | 54.3 | 77.8 | 54.5 |
| 20.7 to 23.3 | 1.6 | 14.6 | 38.1 | 68.6 | 101.0 | 64.1 |
| 23.3 to 25.9 | 1.2 | 12.2 | 31.8 | 57.2 | 80.4 | 49.1 |
| 25.9 to 28.5 | 1.5 | 14.9 | 37.9 | 65.7 | 91.9 | 52.9 |
| 28.5 to 31.1 | 1.5 | 13.8 | 34.8 | 64.7 | 91.3 | 48.9 |
| 31.1 to 33.7 | 1.0 | 11.1 | 28.8 | 50.4 | 74.9 | 38.0 |
| 33.7 to 36.2 | 1.5 | 12.6 | 30.8 | 58.1 | 81.6 | 40.4 |
| 36.2 to 38.8 | 2.2 | 16.3 | 41.2 | 74.6 | 108.6 | 50.1 |
| 38.8 to 41.4 | 1.0 | 6.4 | 15.3 | 24.8 | 41.0 | 18.5 |
| 41.4 to 44.0 | 0.9 | 5.9 | 14.2 | 24.7 | 35.3 | 17.2 |
| 44.0 to 46.6 | 1.0 | 5.7 | 14.9 | 26.8 | 40.3 | 18.1 |
| 46.6 to 49.2 | 1.8 | 9.1 | 23.6 | 40.7 | 59.4 | 27.9 |
| 49.2 to 51.8 | 1.2 | 7.7 | 18.3 | 31.4 | 48.4 | 22.9 |
| 51.8 to 54.4 | 0.7 | 4.6 | 10.9 | 18.8 | 28.0 | 13.8 |
| 54.4 to 57.0 | 0.0 | 0.1 | 0.2 | 0.5 | 0.9 | 0.4 |
| 57.0 to 59.6 | 0.4 | 3.1 | 7.3 | 12.5 | 19.4 | 9.1 |
| 59.6 to 62.1 | 0.1 | 0.7 | 1.8 | 3.4 | 4.5 | 2.3 |
| 62.1 to 64.7 | 0.4 | 2.4 | 6.3 | 11.8 | 18.2 | 8.2 |
| 64.7 to 67.3 | 0.7 | 4.4 | 11.4 | 19.0 | 30.9 | 13.2 |
| 67.3 to 69.9 | 0.7 | 4.5 | 11.9 | 21.6 | 33.6 | 14.3 |
| 69.9 to 72.5 | 0.9 | 5.6 | 14.5 | 25.7 | 40.9 | 17.0 |
| 72.5 to 75.1 | 0.2 | 1.5 | 3.8 | 7.3 | 11.7 | 4.7 |
| 75.1 to 77.7 | 0.9 | 5.8 | 15.5 | 27.7 | 42.5 | 18.1 |
| 77.7 to 80.3 | 0.6 | 4.5 | 11.8 | 23.0 | 31.7 | 13.9 |
| 80.3 to 82.9 | 0.4 | 1.7 | 4.7 | 8.3 | 13.0 | 5.6 |
| 82.9 to 85.4 | 0.4 | 2.3 | 6.6 | 11.8 | 18.6 | 7.7 |
| 85.4 to 88.0 | 0.1 | 0.4 | 1.1 | 1.9 | 3.4 | 1.3 |
| 88.0 to 90.6 | 0.1 | 0.6 | 1.7 | 2.9 | 4.0 | 1.8 |
| 90.6 to 93.2 | 0.1 | 0.8 | 1.9 | 4.0 | 6.1 | 2.4 |
| 93.2 to 95.8 | 0.1 | 1.3 | 3.6 | 5.8 | 9.9 | 3.9 |
| 95.8 to 98.4 | 0.1 | 0.9 | 2.4 | 4.0 | 6.2 | 2.5 |
| 98.4 to 101.0 | 0.1 | 0.6 | 1.2 | 2.4 | 3.5 | 1.4 |
| 101.0 to 103.6 | 0.3 | 1.5 | 4.0 | 6.8 | 10.5 | 4.2 |
| 103.6 to 106.2 | 0.3 | 1.3 | 3.4 | 6.0 | 9.6 | 3.7 |
| 106.2 to 108.7 | 0.3 | 1.2 | 2.9 | 5.0 | 7.8 | 3.2 |
| 108.7 to 111.3 | 0.4 | 1.4 | 3.7 | 6.9 | 10.2 | 4.1 |
| 111.3 to 113.9 | 0.3 | 1.1 | 2.9 | 4.6 | 8.0 | 3.0 |
| 113.9 to 116.5 | 0.7 | 2.0 | 5.1 | 10.2 | 14.8 | 5.9 |
| 116.5 to 119.1 | 0.0 | 0.1 | 0.4 | 0.8 | 1.2 | 0.5 |
| 119.1 to 121.7 | 0.2 | 0.6 | 1.5 | 2.8 | 4.0 | 1.5 |

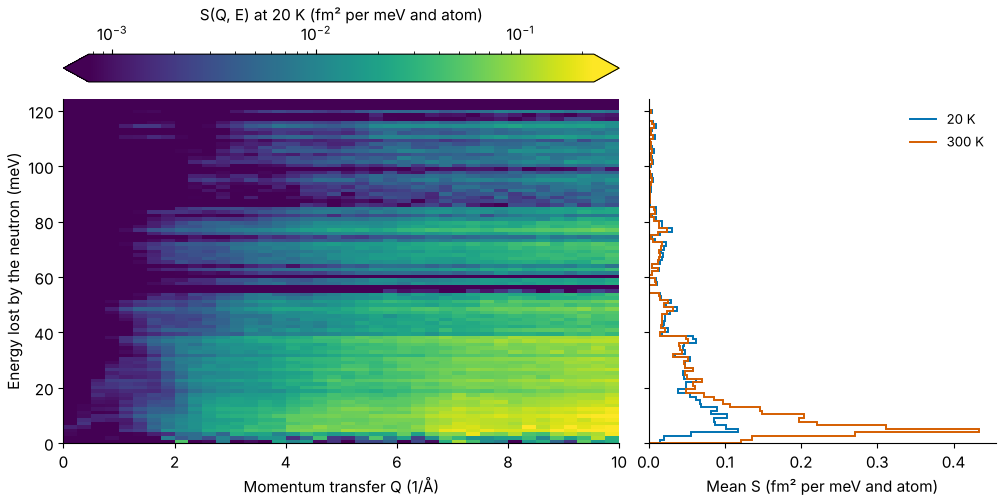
The coherent one-phonon scattering by a powder of S45 at 20 K (left, on a logarithmic scale), and its mean over Q from 2 to 10 1/Å at two temperatures (right). The speckle comes from sampling 100 vectors in each shell of Q.

These are the peaks of the mean spectrum at 20 K. A peak is a bin, 1.29 meV wide, that stands over three combined standard errors above the dip between it and any higher one. The search starts after the first bin that lies wholly above 0.1 THz, and at most the ten highest are listed.

| Energy (meV) | THz | S (fm² per meV and atom) | Standard error of S over ten batches of directions |
| --- | --- | --- | --- |
| 4.5 | 1.10 | 0.1170 | ±0.0030 |
| 9.7 | 2.35 | 0.1027 | ±0.0017 |
| 12.3 | 2.97 | 0.0894 | ±0.0012 |
| 22.7 | 5.48 | 0.0620 | ±0.0010 |
| 26.5 | 6.42 | 0.0577 | ±0.0006 |
| 30.4 | 7.36 | 0.0543 | ±0.0011 |
| 36.9 | 8.92 | 0.0620 | ±0.0009 |
| 48.5 | 11.74 | 0.0378 | ±0.0006 |
| 51.1 | 12.36 | 0.0294 | ±0.0006 |
| 77.0 | 18.63 | 0.0302 | ±0.0006 |

### Limits

As a test, six supercells were drawn from the harmonic phonons' own distribution of displacements, with zero-point motion. This is the rms force that the harmonic constants miss in them, as a share of the whole, at the first of 100, 300 and 600 K where it passes 40%. The test's supercell is smaller than the phonons', and has harmonic constants of its own. A large share need not shift an element's mean frequency much.

| T (K) | All atoms of S45 | O | K | Rb | Ta | Au |
| --- | --- | --- | --- | --- | --- | --- |
| 600 | 31% | 29% | 38% | 44% | 33% | 26% |

The bars cover the sampling alone. Incoherent scattering, absorption, scattering by several phonons and the modes' widths are left out, as is which Q and E an instrument can reach. With the force constants interpolated between the supercell's own wave vectors, S45 has imaginary modes down to 0.12i THz, which are left out of any sum that meets them. At q = (−1/13, −1/13, 1/13) in the conventional cell's reciprocal axes, interpolation gives 0.12i THz, and a supercell that holds that wave vector gives 0.27 THz. So that mode is an artefact of the interpolation. For Rb in S45 44% of the rms force isn't harmonic at 600 K, so that element's motion is rough from there. No separate long-range electric term is added to the phonons, so the splitting of longitudinal from transverse optical modes is missing at Γ and rough near it.

## Powder patterns and thermal motion of polymorph S45

DFT here is VASP in r²SCAN+rVV10.

The phonons here are calculated in the learned interatomic potential that was used for the structure search.

A powder pattern is how a laboratory would recognise the phase. The lines' places follow from the cell by Bragg's law, λ = 2d sin θ, and their strengths from the structure factor F = Σ f·exp(−2π² g·U·g)·exp(2πi g·r), summed over the atoms. Here g is the reciprocal vector of length 1/d, r an atom's place, U its tensor of mean square displacements, and f its scattering strength. For X-rays f starts at the atomic number and falls with sin θ/λ, and for neutrons it's a fixed length, which doesn't grow with the atomic number. Both come from standard tables for neutral, natural atoms. The wavelength is set to λ = 1.5406 Å (copper Kα₁) throughout.

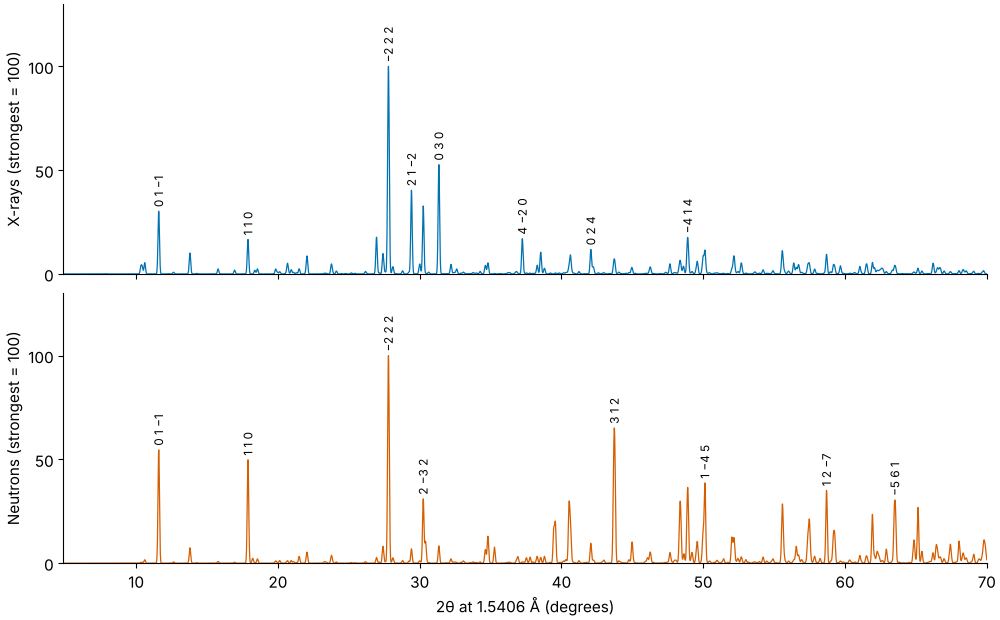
The calculated powder pattern of S45, for X-rays (top) and neutrons (bottom). Lines are given a full width of 0.12°, and some strong peaks are labelled, in the conventional cell of S45, by the reflection that adds the most at their top.

### Polymorph S45

DFT's static cell, in P-1, has a = 9.639, b = 9.833 and c = 11.453 Å, with α = 100.0°, β = 91.4° and γ = 117.6°. The thermal strain comes from the learned potential's phonons in twelve strained cells. To first order it is the elastic compliance times Σ E·γ/V, where E is a mode's energy with its zero-point part, γ its Grüneisen tensor and V the volume. At 300 K that gives 0.16%, 0.65% and 0.30% along a, b and c. The cell then has a = 9.655, b = 9.897 and c = 11.487 Å, with α = 100.3°, β = 91.1° and γ = 117.8°, which is 0.8% larger in volume. The fractional coordinates are left as DFT's.

#### Thermal motion

An atom of mass m has U = Σ E·e·e*/(m·ω²), averaged over the mesh's wave vectors and summed over the branches, where E is a mode's energy with its zero-point part and e the atom's part of its eigenvector. These come from the learned potential's harmonic phonons, on a mesh of 8×8×6. A finite mesh misses a little of the longest waves' motion. At 300 K the distinct sites have the following, in Å², with B = 8π²U for the mean.

| Element and Wyckoff letter | x | y | z | Least U | Middle | Greatest | Mean U | B |
| --- | --- | --- | --- | --- | --- | --- | --- | --- |
| O i | 0.0190 | 0.1285 | 0.6861 | 0.0054 | 0.0126 | 0.0154 | 0.0112 | 0.88 |
| O i | 0.6637 | 0.2089 | 0.6440 | 0.0062 | 0.0154 | 0.0193 | 0.0136 | 1.08 |
| O i | 0.3500 | 0.4512 | 0.5254 | 0.0050 | 0.0067 | 0.0086 | 0.0068 | 0.53 |
| O i | 0.3022 | 0.8650 | 0.8213 | 0.0053 | 0.0063 | 0.0076 | 0.0064 | 0.51 |
| O i | 0.9316 | 0.1359 | 0.3417 | 0.0055 | 0.0075 | 0.0189 | 0.0107 | 0.84 |
| O i | 0.5116 | 0.7519 | 0.5414 | 0.0058 | 0.0072 | 0.0133 | 0.0087 | 0.69 |
| O i | 0.7356 | 0.2010 | 0.9729 | 0.0058 | 0.0076 | 0.0138 | 0.0091 | 0.72 |
| O i | 0.1448 | 0.5722 | 0.7995 | 0.0057 | 0.0078 | 0.0162 | 0.0099 | 0.78 |
| O i | 0.8990 | 0.5267 | 0.6404 | 0.0051 | 0.0141 | 0.0223 | 0.0139 | 1.09 |
| O i | 0.8693 | 0.0218 | 0.8958 | 0.0048 | 0.0126 | 0.0166 | 0.0113 | 0.90 |
| O i | 0.7644 | 0.8075 | 0.6902 | 0.0048 | 0.0118 | 0.0154 | 0.0107 | 0.84 |
| O i | 0.7867 | 0.3122 | 0.4255 | 0.0051 | 0.0128 | 0.0184 | 0.0121 | 0.95 |
| O i | 0.6869 | 0.4643 | 0.0183 | 0.0051 | 0.0122 | 0.0160 | 0.0111 | 0.88 |
| O i | 0.0077 | 0.7876 | 0.8584 | 0.0049 | 0.0074 | 0.0086 | 0.0070 | 0.55 |
| O i | 0.5958 | 0.4648 | 0.6777 | 0.0058 | 0.0072 | 0.0149 | 0.0093 | 0.73 |
| O i | 0.1773 | 0.0826 | 0.8751 | 0.0058 | 0.0072 | 0.0176 | 0.0102 | 0.80 |
| O i | 0.5620 | 0.8670 | 0.9758 | 0.0048 | 0.0111 | 0.0145 | 0.0101 | 0.80 |
| O i | 0.5416 | 0.3426 | 0.2309 | 0.0049 | 0.0107 | 0.0141 | 0.0099 | 0.78 |
| K i | 0.9156 | 0.3197 | 0.8142 | 0.0084 | 0.0161 | 0.0228 | 0.0158 | 1.25 |
| K i | 0.5774 | 0.9823 | 0.7564 | 0.0075 | 0.0153 | 0.0166 | 0.0131 | 1.04 |
| Rb i | 0.7587 | 0.0123 | 0.5029 | 0.0081 | 0.0135 | 0.0265 | 0.0160 | 1.27 |
| Rb i | 0.4255 | 0.3450 | 0.8483 | 0.0089 | 0.0134 | 0.0222 | 0.0149 | 1.17 |
| Ta i | 0.9019 | 0.3039 | 0.2983 | 0.0044 | 0.0050 | 0.0075 | 0.0056 | 0.45 |
| Ta i | 0.6866 | 0.3616 | 0.5668 | 0.0052 | 0.0056 | 0.0059 | 0.0056 | 0.44 |
| Ta i | 0.9795 | 0.9677 | 0.7680 | 0.0042 | 0.0058 | 0.0066 | 0.0055 | 0.44 |
| Ta i | 0.2355 | 0.9650 | 0.9663 | 0.0043 | 0.0047 | 0.0071 | 0.0054 | 0.42 |
| Ta i | 0.4371 | 0.3695 | 0.3635 | 0.0042 | 0.0048 | 0.0067 | 0.0052 | 0.41 |
| Ta i | 0.3399 | 0.6961 | 0.9043 | 0.0042 | 0.0055 | 0.0069 | 0.0055 | 0.44 |
| Au i | 0.1817 | 0.2923 | 0.6052 | 0.0049 | 0.0091 | 0.0095 | 0.0078 | 0.62 |
| Au i | 0.8447 | 0.6269 | 0.9377 | 0.0046 | 0.0093 | 0.0100 | 0.0080 | 0.63 |

| T (K) | Mean U of O | Mean U of K | Mean U of Rb | Mean U of Ta | Mean U of Au |
| --- | --- | --- | --- | --- | --- |
| 0 | 0.0034 | 0.0034 | 0.0024 | 0.0008 | 0.0011 |
| 100 | 0.0048 | 0.0057 | 0.0056 | 0.0020 | 0.0028 |
| 200 | 0.0073 | 0.0099 | 0.0104 | 0.0037 | 0.0053 |
| 300 | 0.0101 | 0.0145 | 0.0154 | 0.0055 | 0.0079 |
| 400 | 0.0130 | 0.0191 | 0.0205 | 0.0072 | 0.0105 |
| 600 | 0.0191 | 0.0284 | 0.0307 | 0.0108 | 0.0157 |
| 900 | 0.0283 | 0.0425 | 0.0459 | 0.0162 | 0.0235 |

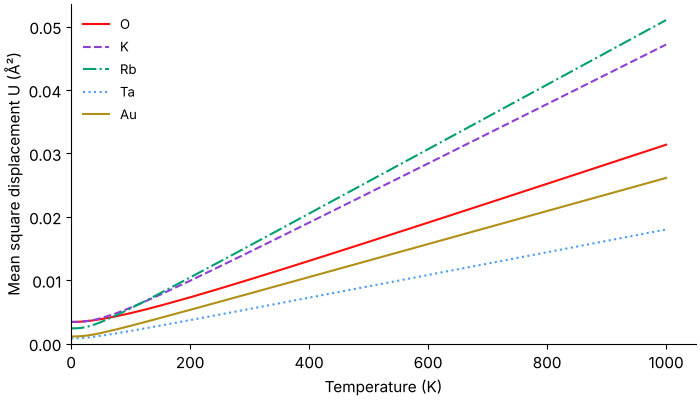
The harmonic mean square displacement along one direction in S45, averaged over directions and over each element's atoms. What remains at 0 K is zero-point motion.

#### The strongest X-ray line, worked through

For −2 2 2, d = 3.2097 Å, so 2θ = 27.77° and sin θ/λ = 0.1558 per Å. Each element's sum is over its atoms in the calculated cell of 60, and holds their phases and thermal factors.

| Element | f (electrons) | Sum, real part | Imaginary part |
| --- | --- | --- | --- |
| O | 6.38 | −6.125 | 0.000 |
| K | 15.07 | −2.639 | 0.000 |
| Rb | 31.40 | −3.818 | 0.000 |
| Ta | 64.78 | −10.709 | 0.000 |
| Au | 70.92 | −3.613 | 0.000 |

Adding f times each sum gives |F| = 1148.7 electrons. The line's strength is |F|² times the number of equivalent reflections, 2, times the Lorentz and polarisation factor (1 + cos²2θ)/(sin²θ·cos θ) = 31.9. Neutrons have the same form without the factor 1 + cos²2θ.

#### Lines

From 2θ = 3.1° to 70°, 248 distinct reflections reach 1% of the strongest for X-rays or for neutrons. These are the 150 strongest. Reflections that overlap are listed apart.

| h k l | d (Å) | 2θ (°) | Equivalents | X-ray F (electrons) | X-ray strength (strongest = 100) | Neutron F (fm) | Neutron strength (strongest = 100) |
| --- | --- | --- | --- | --- | --- | --- | --- |
| 0 1 0 | 8.5522 | 10.34 | 2 | 103.0 | 6.1 | 5.1 | 0.6 |
| 1 0 0 | 8.4775 | 10.43 | 2 | 100.7 | 5.8 | 5.3 | 0.6 |
| 1 −1 0 | 8.3348 | 10.61 | 2 | 133.7 | 9.8 | 11.6 | 2.9 |
| 0 1 −1 | 7.6275 | 11.59 | 2 | 344.7 | 54.5 | 73.5 | 98.4 |
| −1 1 1 | 6.4194 | 13.78 | 2 | 166.7 | 9.0 | 22.5 | 6.6 |
| 1 0 1 | 6.4090 | 13.81 | 2 | 172.9 | 9.6 | 23.5 | 7.1 |
| 0 0 2 | 5.6114 | 15.78 | 2 | 133.3 | 4.4 | 12.2 | 1.5 |
| 0 1 −2 | 5.2283 | 16.94 | 2 | 124.5 | 3.3 | 9.7 | 0.8 |
| 1 0 −2 | 4.9574 | 17.88 | 2 | 280.0 | 14.9 | 76.1 | 44.9 |
| 1 1 0 | 4.9520 | 17.90 | 2 | 287.5 | 15.7 | 77.5 | 46.5 |
| 2 −1 0 | 4.8254 | 18.37 | 2 | 133.7 | 3.2 | 6.4 | 0.3 |
| 1 −2 1 | 4.7780 | 18.56 | 2 | 158.2 | 4.4 | 22.7 | 3.7 |
| −1 1 2 | 4.4714 | 19.84 | 2 | 163.9 | 4.1 | 16.7 | 1.8 |
| 0 1 2 | 4.2923 | 20.68 | 2 | 251.7 | 8.9 | 18.6 | 2.0 |
| 2 0 0 | 4.2387 | 20.94 | 2 | 159.8 | 3.5 | 17.3 | 1.7 |
| 2 0 −1 | 4.1304 | 21.50 | 2 | 180.3 | 4.2 | 32.7 | 5.8 |
| 2 −2 1 | 4.0273 | 22.05 | 2 | 349.0 | 15.0 | 42.1 | 9.1 |
| 0 0 3 | 3.7409 | 23.77 | 2 | 195.1 | 4.0 | 26.1 | 3.0 |
| 0 2 1 | 3.7404 | 23.77 | 2 | 189.1 | 3.8 | 25.7 | 2.9 |
| 1 1 −3 | 3.3061 | 26.95 | 2 | 451.2 | 16.4 | 27.1 | 2.6 |
| 1 2 −1 | 3.3043 | 26.96 | 2 | 440.1 | 15.6 | 24.0 | 2.0 |
| 1 −3 1 | 3.2521 | 27.40 | 2 | 326.7 | 8.3 | 45.0 | 6.9 |
| 1 −2 3 | 3.2511 | 27.41 | 2 | 336.5 | 8.8 | 46.6 | 7.4 |
| −2 2 2 | 3.2097 | 27.77 | 2 | 1148.7 | 100.0 | 173.9 | 100.0 |
| 2 0 2 | 3.2045 | 27.82 | 2 | 1148.1 | 99.5 | 173.6 | 99.4 |
| 2 1 −2 | 3.0337 | 29.42 | 2 | 1041.2 | 72.7 | 64.7 | 12.4 |
| −2 1 3 | 2.9785 | 29.98 | 2 | 270.5 | 4.7 | 19.6 | 1.1 |
| 2 1 1 | 2.9740 | 30.02 | 2 | 274.4 | 4.8 | 19.3 | 1.1 |
| 2 −3 2 | 2.9522 | 30.25 | 2 | 966.2 | 58.9 | 140.4 | 55.4 |
| −2 3 1 | 2.9388 | 30.39 | 2 | 37.2 | 0.1 | 58.9 | 9.7 |
| 2 −1 3 | 2.9351 | 30.43 | 2 | 37.9 | 0.1 | 61.2 | 10.4 |
| 0 1 −4 | 2.8512 | 31.35 | 2 | 898.6 | 47.2 | 53.6 | 7.6 |
| 0 3 0 | 2.8507 | 31.35 | 2 | 904.6 | 47.8 | 53.1 | 7.4 |
| 3 −3 0 | 2.7783 | 32.19 | 2 | 278.9 | 4.3 | 29.2 | 2.1 |
| 3 −2 2 | 2.7758 | 32.22 | 2 | 282.4 | 4.4 | 26.4 | 1.7 |
| −1 1 4 | 2.5893 | 34.61 | 2 | 282.3 | 3.8 | 50.1 | 5.5 |
| 1 2 2 | 2.5870 | 34.65 | 2 | 292.2 | 4.0 | 55.7 | 6.8 |
| −1 3 2 | 2.5759 | 34.80 | 2 | 324.8 | 4.9 | 75.6 | 12.4 |
| 1 0 4 | 2.5742 | 34.82 | 2 | 328.2 | 5.0 | 73.3 | 11.6 |
| 0 3 −3 | 2.5425 | 35.27 | 2 | 98.7 | 0.4 | 81.1 | 13.9 |
| 2 −4 0 | 2.4334 | 36.91 | 2 | 33.4 | 0.0 | 38.8 | 2.9 |
| 4 −2 0 | 2.4127 | 37.24 | 2 | 863.7 | 30.0 | 22.6 | 1.0 |
| 1 −4 2 | 2.3488 | 38.29 | 2 | 304.1 | 3.5 | 38.6 | 2.7 |
| 1 −3 4 | 2.3485 | 38.29 | 2 | 289.6 | 3.2 | 34.6 | 2.2 |
| 3 −4 1 | 2.3350 | 38.52 | 2 | 500.7 | 9.3 | 37.6 | 2.5 |
| 3 −3 3 | 2.3337 | 38.55 | 2 | 492.5 | 9.0 | 34.2 | 2.1 |
| −4 1 1 | 2.3191 | 38.80 | 2 | 342.4 | 4.3 | 56.3 | 5.6 |
| 4 −3 1 | 2.2821 | 39.45 | 2 | 15.2 | 0.0 | 127.8 | 28.2 |
| 2 2 −3 | 2.2758 | 39.57 | 2 | 156.8 | 0.9 | 139.9 | 33.6 |
| 2 −4 3 | 2.2239 | 40.53 | 2 | 394.3 | 5.2 | 170.1 | 47.5 |
| −1 4 1 | 2.2192 | 40.62 | 2 | 473.2 | 7.4 | 96.8 | 15.3 |
| 1 −1 5 | 2.2183 | 40.64 | 2 | 486.2 | 7.8 | 95.8 | 15.0 |
| 0 2 4 | 2.1461 | 42.07 | 2 | 830.3 | 21.1 | 105.8 | 17.2 |
| −3 3 3 | 2.1398 | 42.20 | 2 | 352.3 | 3.8 | 30.3 | 1.4 |
| 3 0 3 | 2.1363 | 42.27 | 2 | 366.9 | 4.1 | 35.6 | 1.9 |
| −3 2 4 | 2.0704 | 43.69 | 2 | 539.2 | 8.2 | 222.2 | 71.1 |
| 3 1 2 | 2.0671 | 43.76 | 2 | 556.3 | 8.7 | 227.2 | 74.1 |
| 0 1 5 | 2.0660 | 43.78 | 2 | 34.2 | 0.0 | 58.1 | 4.8 |
| 0 3 3 | 2.0658 | 43.79 | 2 | 27.0 | 0.0 | 53.7 | 4.1 |
| 4 −4 2 | 2.0137 | 44.98 | 2 | 251.6 | 1.7 | 105.2 | 15.2 |
| −2 3 4 | 1.9621 | 46.23 | 2 | 381.0 | 3.6 | 66.1 | 5.7 |
| 2 1 4 | 1.9598 | 46.29 | 2 | 379.5 | 3.6 | 66.6 | 5.8 |
| 0 4 −4 | 1.9069 | 47.65 | 2 | 596.3 | 8.2 | 78.5 | 7.6 |
| −3 1 5 | 1.8812 | 48.34 | 2 | 570.2 | 7.3 | 169.3 | 34.6 |
| 3 2 1 | 1.8787 | 48.41 | 2 | 545.5 | 6.6 | 165.3 | 33.0 |
| 0 0 6 | 1.8705 | 48.64 | 2 | 191.3 | 0.8 | 50.9 | 3.1 |
| 0 4 2 | 1.8702 | 48.65 | 2 | 206.8 | 0.9 | 54.4 | 3.5 |
| −4 1 4 | 1.8621 | 48.87 | 2 | 925.3 | 18.7 | 180.3 | 38.6 |
| 4 1 0 | 1.8599 | 48.93 | 2 | 932.2 | 18.9 | 183.0 | 39.7 |
| −3 5 1 | 1.8514 | 49.17 | 2 | 182.6 | 0.7 | 65.4 | 5.0 |
| 3 −2 5 | 1.8493 | 49.23 | 2 | 194.3 | 0.8 | 64.1 | 4.8 |
| 5 −1 0 | 1.8394 | 49.52 | 2 | 271.0 | 1.6 | 50.4 | 3.0 |
| 1 3 −5 | 1.8374 | 49.57 | 2 | 459.4 | 4.5 | 77.2 | 6.9 |
| 1 4 −3 | 1.8370 | 49.58 | 2 | 464.0 | 4.6 | 83.4 | 8.1 |
| 4 −5 0 | 1.8239 | 49.96 | 2 | 645.0 | 8.6 | 113.8 | 14.8 |
| 4 −3 4 | 1.8221 | 50.02 | 2 | 640.3 | 8.5 | 113.2 | 14.6 |
| 1 −5 3 | 1.8187 | 50.12 | 2 | 677.0 | 9.5 | 171.3 | 33.4 |
| 1 −4 5 | 1.8185 | 50.12 | 2 | 674.4 | 9.4 | 172.4 | 33.8 |
| 4 1 −3 | 1.7751 | 51.44 | 2 | 101.5 | 0.2 | 51.3 | 2.9 |
| 2 −5 4 | 1.7567 | 52.02 | 2 | 443.7 | 3.7 | 140.3 | 21.1 |
| −2 1 6 | 1.7530 | 52.13 | 2 | 698.3 | 9.2 | 110.8 | 13.1 |
| 2 3 2 | 1.7511 | 52.19 | 2 | 709.2 | 9.5 | 110.4 | 13.0 |
| −2 5 2 | 1.7366 | 52.66 | 2 | 540.3 | 5.4 | 54.9 | 3.2 |
| 2 −1 6 | 1.7352 | 52.71 | 2 | 526.8 | 5.1 | 51.5 | 2.8 |
| 4 −5 3 | 1.7262 | 53.01 | 2 | 204.7 | 0.8 | 54.1 | 3.0 |
| 1 2 5 | 1.6899 | 54.24 | 2 | 335.0 | 1.9 | 54.7 | 3.0 |
| 2 2 −6 | 1.6530 | 55.55 | 2 | 585.8 | 5.6 | 82.8 | 6.6 |
| −1 2 6 | 1.6526 | 55.57 | 2 | 468.7 | 3.6 | 113.2 | 12.3 |
| 3 0 −6 | 1.6525 | 55.57 | 2 | 322.1 | 1.7 | 100.2 | 9.7 |
| 2 4 −2 | 1.6521 | 55.58 | 2 | 595.1 | 5.8 | 84.1 | 6.8 |
| 1 3 4 | 1.6515 | 55.60 | 2 | 476.6 | 3.7 | 116.8 | 13.1 |
| 3 3 0 | 1.6507 | 55.64 | 2 | 335.3 | 1.8 | 101.4 | 9.9 |
| 3 2 −5 | 1.6309 | 56.37 | 2 | 540.9 | 4.6 | 32.5 | 1.0 |
| 3 3 −3 | 1.6303 | 56.39 | 2 | 532.6 | 4.5 | 31.2 | 0.9 |
| 2 −6 2 | 1.6261 | 56.55 | 2 | 410.8 | 2.6 | 86.3 | 7.0 |
| 2 −4 6 | 1.6256 | 56.57 | 2 | 406.4 | 2.6 | 86.8 | 7.0 |
| 3 −6 0 | 1.6223 | 56.70 | 2 | 540.5 | 4.6 | 65.5 | 4.0 |
| 3 −3 6 | 1.6209 | 56.75 | 2 | 536.2 | 4.5 | 62.8 | 3.7 |
| −4 4 4 | 1.6049 | 57.37 | 2 | 669.2 | 6.8 | 145.9 | 19.5 |
| 4 0 4 | 1.6023 | 57.47 | 2 | 664.7 | 6.7 | 143.7 | 18.8 |
| 4 −6 1 | 1.6021 | 57.48 | 2 | 243.2 | 0.9 | 96.9 | 8.6 |
| 4 −4 5 | 1.6009 | 57.52 | 2 | 258.6 | 1.0 | 97.7 | 8.7 |
| 3 −5 5 | 1.5923 | 57.86 | 2 | 372.3 | 2.1 | 57.2 | 3.0 |
| −6 2 1 | 1.5828 | 58.24 | 2 | 81.6 | 0.1 | 67.4 | 4.1 |
| 1 2 −7 | 1.5720 | 58.68 | 2 | 780.4 | 8.8 | 193.1 | 33.0 |
| 1 5 −1 | 1.5713 | 58.71 | 2 | 772.0 | 8.6 | 191.7 | 32.5 |
| −5 5 2 | 1.5599 | 59.18 | 2 | 600.6 | 5.1 | 153.5 | 20.5 |
| 5 −2 4 | 1.5577 | 59.27 | 2 | 615.1 | 5.3 | 156.4 | 21.3 |
| −1 1 7 | 1.5487 | 59.66 | 2 | 535.8 | 4.0 | 33.7 | 1.0 |
| 1 4 3 | 1.5477 | 59.70 | 2 | 507.4 | 3.6 | 32.5 | 0.9 |
| 4 2 −4 | 1.5168 | 61.04 | 2 | 672.6 | 6.0 | 87.1 | 6.3 |
| −6 4 2 | 1.5070 | 61.48 | 2 | 662.7 | 5.7 | 71.4 | 4.2 |
| 6 −2 2 | 1.5054 | 61.55 | 2 | 661.0 | 5.7 | 70.7 | 4.1 |
| −6 1 2 | 1.4971 | 61.93 | 2 | 880.3 | 9.9 | 227.4 | 42.2 |
| 1 5 −4 | 1.4902 | 62.25 | 2 | 194.0 | 0.5 | 61.8 | 3.1 |
| −4 2 6 | 1.4892 | 62.30 | 2 | 288.2 | 1.0 | 64.9 | 3.4 |
| 4 2 2 | 1.4870 | 62.40 | 2 | 303.3 | 1.2 | 68.8 | 3.8 |
| −3 5 4 | 1.4829 | 62.59 | 2 | 484.0 | 2.9 | 19.1 | 0.3 |
| 3 0 6 | 1.4810 | 62.68 | 2 | 500.7 | 3.1 | 23.7 | 0.4 |
| 4 −6 4 | 1.4761 | 62.91 | 2 | 386.7 | 1.8 | 122.3 | 11.9 |
| 6 −5 2 | 1.4674 | 63.33 | 2 | 505.0 | 3.1 | 40.3 | 1.3 |
| −5 6 1 | 1.4644 | 63.47 | 2 | 656.8 | 5.2 | 222.0 | 38.8 |
| 5 −3 5 | 1.4626 | 63.56 | 2 | 651.8 | 5.1 | 221.2 | 38.4 |
| 3 1 −7 | 1.4371 | 64.83 | 2 | 293.4 | 1.0 | 122.4 | 11.4 |
| 3 4 −1 | 1.4358 | 64.89 | 2 | 299.6 | 1.0 | 129.5 | 12.8 |
| 0 3 6 | 1.4308 | 65.15 | 2 | 634.7 | 4.6 | 244.0 | 45.1 |
| 0 2 −8 | 1.4256 | 65.41 | 2 | 323.0 | 1.2 | 84.3 | 5.4 |
| 0 6 0 | 1.4254 | 65.42 | 2 | 335.3 | 1.3 | 81.6 | 5.0 |
| 3 −7 1 | 1.4106 | 66.20 | 2 | 603.0 | 4.0 | 45.1 | 1.5 |
| 3 −4 7 | 1.4097 | 66.24 | 2 | 596.2 | 3.9 | 44.6 | 1.5 |
| 0 2 7 | 1.4063 | 66.43 | 2 | 200.6 | 0.4 | 96.9 | 6.9 |
| 0 4 5 | 1.4062 | 66.43 | 2 | 208.5 | 0.5 | 94.1 | 6.5 |
| −1 6 2 | 1.4047 | 66.51 | 2 | 484.1 | 2.6 | 81.3 | 4.9 |
| 1 −1 8 | 1.4043 | 66.53 | 2 | 481.5 | 2.5 | 77.2 | 4.4 |
| −3 6 3 | 1.4022 | 66.65 | 2 | 572.5 | 3.6 | 63.8 | 3.0 |
| 3 −1 7 | 1.4007 | 66.73 | 2 | 586.6 | 3.7 | 68.5 | 3.4 |
| 6 −6 0 | 1.3891 | 67.35 | 2 | 197.5 | 0.4 | 75.2 | 4.1 |
| 6 −4 4 | 1.3879 | 67.42 | 2 | 208.6 | 0.5 | 79.9 | 4.6 |
| 2 3 −7 | 1.3879 | 67.42 | 2 | 246.6 | 0.6 | 82.8 | 4.9 |
| 2 5 −3 | 1.3874 | 67.45 | 2 | 246.6 | 0.6 | 87.0 | 5.5 |
| 6 0 −3 | 1.3768 | 68.04 | 2 | 489.8 | 2.5 | 158.8 | 18.0 |
| −2 4 6 | 1.3724 | 68.29 | 2 | 461.4 | 2.2 | 83.8 | 5.0 |
| 2 2 6 | 1.3711 | 68.36 | 2 | 462.4 | 2.2 | 90.5 | 5.8 |
| 5 1 −5 | 1.3588 | 69.07 | 2 | 304.8 | 0.9 | 71.7 | 3.6 |
| 5 2 −3 | 1.3583 | 69.10 | 2 | 310.2 | 1.0 | 68.0 | 3.2 |
| −2 5 5 | 1.3488 | 69.66 | 2 | 225.6 | 0.5 | 66.3 | 3.0 |
| 3 −7 4 | 1.3469 | 69.77 | 2 | 338.3 | 1.1 | 70.8 | 3.5 |
| 3 −6 6 | 1.3467 | 69.78 | 2 | 322.0 | 1.0 | 70.3 | 3.4 |
| −4 7 1 | 1.3458 | 69.83 | 2 | 86.2 | 0.1 | 121.4 | 10.1 |
| 4 −3 7 | 1.3444 | 69.92 | 2 | 87.5 | 0.1 | 120.4 | 10.0 |

### Limits

As a test, six supercells were drawn from the harmonic phonons' own distribution of displacements, with zero-point motion. This is the rms force that the harmonic constants miss in them, as a share of the whole, at the first of 100, 300 and 600 K where it passes 40%. The test's supercell is smaller than the phonons', and has harmonic constants of its own. A large share need not shift an element's mean frequency much.

| T (K) | All atoms of S45 | O | K | Rb | Ta | Au |
| --- | --- | --- | --- | --- | --- | --- |
| 600 | 31% | 29% | 38% | 44% | 33% | 26% |

Texture, absorption, anomalous scattering and diffuse scattering are left out. With the force constants interpolated between the supercell's own wave vectors, S45 has imaginary modes down to 0.12i THz, which are left out of any sum that meets them. At q = (−1/13, −1/13, 1/13) in the conventional cell's reciprocal axes, interpolation gives 0.12i THz, and a supercell that holds that wave vector gives 0.27 THz. So that mode is an artefact of the interpolation. For Rb in S45 44% of the rms force isn't harmonic at 600 K, so that element's motion is rough from there. No separate long-range electric term is added to the phonons, so the splitting of longitudinal from transverse optical modes is missing at Γ and rough near it.

## Local structure and the atoms' vibrations of polymorph S45

The phonons here are calculated in the learned interatomic potential that was used for the structure search.

Total scattering and X-ray absorption fine structure see distances between atoms, blurred by vibration. Neighbours tend to move together, so the blur is less than their separate motions would give. For two atoms joined by the unit vector d, the mean square relative displacement is σ² = d·U₁·d + d·U₂·d − 2⟨(d·u₁)(d·u₂)⟩, where U is an atom's own mean square displacement and the last term is summed over all the phonons with their phases.

### Polymorph S45

The phonons are the learned potential's, from a supercell of 2760 atoms and a mesh of 8×8×6 wave vectors. Distances are those of its static structure, with no thermal expansion.

#### Near contacts

Each row is a set of contacts that symmetry makes equal, in the first shell of its two elements. Two elements are listed if their shortest distance is within 1.25 times the larger of their nearest-neighbour distances. A shell ends at the widest gap in their distances that begins within 1.35 times the shortest. σ² is in Å². The last column is the share of the two atoms' separate motion at 300 K that their moving together removes.

| Pair | Length (Å) | In the primitive cell | σ² at 20 K | σ² at 100 K | σ² at 200 K | σ² at 300 K | σ² at 450 K | σ² at 600 K | Correlation |
| --- | --- | --- | --- | --- | --- | --- | --- | --- | --- |
| K–O | 2.475 | 2 | 0.0038 | 0.0041 | 0.0052 | 0.0067 | 0.0091 | 0.0117 | 56% |
| K–O | 2.535 | 2 | 0.0044 | 0.0049 | 0.0066 | 0.0087 | 0.0122 | 0.0158 | 44% |
| K–O | 2.577 | 2 | 0.0045 | 0.0051 | 0.0069 | 0.0092 | 0.0129 | 0.0167 | 48% |
| K–O | 2.592 | 2 | 0.0040 | 0.0048 | 0.0068 | 0.0091 | 0.0129 | 0.0168 | 43% |
| K–O | 2.735 | 2 | 0.0070 | 0.0087 | 0.0133 | 0.0186 | 0.0270 | 0.0355 | 49% |
| K–O | 2.750 | 2 | 0.0067 | 0.0083 | 0.0124 | 0.0172 | 0.0249 | 0.0328 | 46% |
| K–O | 2.828 | 2 | 0.0068 | 0.0090 | 0.0142 | 0.0200 | 0.0291 | 0.0383 | 25% |
| K–O | 2.862 | 2 | 0.0070 | 0.0093 | 0.0146 | 0.0205 | 0.0299 | 0.0394 | 21% |
| K–O | 2.888 | 2 | 0.0072 | 0.0089 | 0.0136 | 0.0190 | 0.0275 | 0.0362 | 22% |
| K–O | 2.913 | 2 | 0.0075 | 0.0095 | 0.0146 | 0.0205 | 0.0298 | 0.0393 | 20% |
| K–O | 3.044 | 2 | 0.0086 | 0.0117 | 0.0189 | 0.0270 | 0.0396 | 0.0523 | 10% |
| K–O | 3.051 | 2 | 0.0089 | 0.0129 | 0.0214 | 0.0307 | 0.0451 | 0.0597 | 3% |
| K–O | 3.070 | 2 | 0.0083 | 0.0111 | 0.0178 | 0.0253 | 0.0370 | 0.0489 | 10% |
| K–O | 3.146 | 2 | 0.0107 | 0.0175 | 0.0304 | 0.0442 | 0.0653 | 0.0866 | −12% |
| Rb–O | 2.580 | 2 | 0.0033 | 0.0037 | 0.0049 | 0.0064 | 0.0089 | 0.0115 | 59% |
| Rb–O | 2.647 | 2 | 0.0036 | 0.0043 | 0.0060 | 0.0080 | 0.0113 | 0.0147 | 54% |
| Rb–O | 2.650 | 2 | 0.0037 | 0.0043 | 0.0060 | 0.0080 | 0.0112 | 0.0146 | 54% |
| Rb–O | 2.681 | 2 | 0.0038 | 0.0046 | 0.0065 | 0.0087 | 0.0123 | 0.0161 | 51% |
| Rb–O | 2.781 | 2 | 0.0050 | 0.0060 | 0.0087 | 0.0119 | 0.0171 | 0.0224 | 56% |
| Rb–O | 2.788 | 2 | 0.0054 | 0.0066 | 0.0098 | 0.0136 | 0.0196 | 0.0257 | 51% |
| Rb–O | 2.822 | 2 | 0.0055 | 0.0073 | 0.0113 | 0.0158 | 0.0230 | 0.0303 | 57% |
| Rb–O | 2.873 | 2 | 0.0060 | 0.0086 | 0.0139 | 0.0197 | 0.0287 | 0.0379 | 51% |
| Rb–O | 3.146 | 2 | 0.0078 | 0.0120 | 0.0203 | 0.0293 | 0.0432 | 0.0572 | 5% |
| Rb–O | 3.181 | 2 | 0.0071 | 0.0103 | 0.0169 | 0.0242 | 0.0355 | 0.0470 | 9% |
| Rb–O | 3.193 | 2 | 0.0076 | 0.0124 | 0.0211 | 0.0305 | 0.0449 | 0.0595 | 0% |
| Rb–O | 3.227 | 2 | 0.0074 | 0.0119 | 0.0200 | 0.0289 | 0.0425 | 0.0563 | −1% |
| Ta–O | 1.794 | 2 | 0.0014 | 0.0014 | 0.0014 | 0.0015 | 0.0016 | 0.0019 | 88% |
| Ta–O | 1.853 | 2 | 0.0015 | 0.0015 | 0.0016 | 0.0017 | 0.0020 | 0.0024 | 85% |
| Ta–O | 1.858 | 2 | 0.0016 | 0.0016 | 0.0018 | 0.0019 | 0.0023 | 0.0028 | 81% |
| Ta–O | 1.864 | 2 | 0.0016 | 0.0016 | 0.0017 | 0.0018 | 0.0021 | 0.0025 | 84% |
| Ta–O | 1.868 | 2 | 0.0016 | 0.0017 | 0.0018 | 0.0020 | 0.0025 | 0.0030 | 81% |
| Ta–O | 1.874 | 2 | 0.0017 | 0.0017 | 0.0019 | 0.0021 | 0.0026 | 0.0031 | 77% |
| Ta–O | 1.884 | 2 | 0.0017 | 0.0018 | 0.0020 | 0.0022 | 0.0028 | 0.0034 | 77% |
| Ta–O | 1.898 | 2 | 0.0018 | 0.0019 | 0.0021 | 0.0024 | 0.0030 | 0.0037 | 76% |
| Ta–O | 1.911 | 2 | 0.0018 | 0.0019 | 0.0021 | 0.0025 | 0.0031 | 0.0038 | 76% |
| Ta–O | 1.920 | 2 | 0.0019 | 0.0020 | 0.0022 | 0.0025 | 0.0031 | 0.0038 | 79% |
| Ta–O | 1.925 | 2 | 0.0019 | 0.0020 | 0.0021 | 0.0024 | 0.0030 | 0.0037 | 82% |
| Ta–O | 1.927 | 2 | 0.0020 | 0.0020 | 0.0023 | 0.0026 | 0.0033 | 0.0041 | 81% |
| Ta–O | 1.935 | 2 | 0.0020 | 0.0021 | 0.0023 | 0.0027 | 0.0034 | 0.0043 | 78% |
| Ta–O | 1.938 | 2 | 0.0020 | 0.0020 | 0.0023 | 0.0026 | 0.0033 | 0.0041 | 76% |
| Ta–O | 1.939 | 2 | 0.0020 | 0.0021 | 0.0023 | 0.0026 | 0.0033 | 0.0041 | 82% |
| Ta–O | 1.955 | 2 | 0.0021 | 0.0022 | 0.0025 | 0.0029 | 0.0037 | 0.0047 | 76% |
| Ta–O | 1.956 | 2 | 0.0021 | 0.0021 | 0.0024 | 0.0028 | 0.0035 | 0.0043 | 80% |
| Ta–O | 1.958 | 2 | 0.0020 | 0.0021 | 0.0023 | 0.0027 | 0.0034 | 0.0043 | 76% |
| Ta–O | 1.962 | 2 | 0.0020 | 0.0021 | 0.0024 | 0.0028 | 0.0035 | 0.0043 | 76% |
| Ta–O | 1.970 | 2 | 0.0019 | 0.0021 | 0.0024 | 0.0029 | 0.0037 | 0.0047 | 71% |
| Ta–O | 1.977 | 2 | 0.0021 | 0.0022 | 0.0025 | 0.0029 | 0.0038 | 0.0047 | 80% |
| Ta–O | 1.977 | 2 | 0.0019 | 0.0020 | 0.0023 | 0.0028 | 0.0035 | 0.0044 | 74% |
| Ta–O | 1.994 | 2 | 0.0020 | 0.0022 | 0.0027 | 0.0033 | 0.0043 | 0.0054 | 68% |
| Ta–O | 2.012 | 2 | 0.0024 | 0.0025 | 0.0029 | 0.0036 | 0.0047 | 0.0059 | 75% |
| Ta–O | 2.012 | 2 | 0.0020 | 0.0021 | 0.0025 | 0.0031 | 0.0040 | 0.0050 | 72% |
| Ta–O | 2.041 | 2 | 0.0021 | 0.0024 | 0.0030 | 0.0038 | 0.0050 | 0.0064 | 64% |
| Ta–O | 2.050 | 2 | 0.0025 | 0.0027 | 0.0032 | 0.0040 | 0.0053 | 0.0068 | 62% |
| Ta–O | 2.052 | 2 | 0.0021 | 0.0024 | 0.0030 | 0.0037 | 0.0049 | 0.0063 | 63% |
| Ta–O | 2.135 | 2 | 0.0029 | 0.0032 | 0.0040 | 0.0051 | 0.0069 | 0.0089 | 53% |
| Ta–O | 2.168 | 2 | 0.0030 | 0.0033 | 0.0043 | 0.0055 | 0.0076 | 0.0097 | 48% |
| Ta–O | 2.202 | 2 | 0.0034 | 0.0038 | 0.0050 | 0.0066 | 0.0092 | 0.0120 | 49% |
| Ta–O | 2.228 | 2 | 0.0032 | 0.0037 | 0.0049 | 0.0063 | 0.0088 | 0.0114 | 42% |
| Ta–O | 2.230 | 2 | 0.0032 | 0.0037 | 0.0049 | 0.0064 | 0.0090 | 0.0116 | 41% |
| Ta–O | 2.240 | 2 | 0.0033 | 0.0038 | 0.0050 | 0.0065 | 0.0091 | 0.0118 | 43% |
| Ta–O | 2.299 | 2 | 0.0036 | 0.0044 | 0.0062 | 0.0084 | 0.0120 | 0.0156 | 39% |
| Ta–O | 2.398 | 2 | 0.0037 | 0.0045 | 0.0063 | 0.0085 | 0.0121 | 0.0158 | 37% |
| Au–O | 2.008 | 2 | 0.0019 | 0.0019 | 0.0021 | 0.0025 | 0.0031 | 0.0039 | 76% |
| Au–O | 2.008 | 2 | 0.0019 | 0.0020 | 0.0021 | 0.0024 | 0.0030 | 0.0037 | 75% |
| Au–O | 2.026 | 2 | 0.0020 | 0.0021 | 0.0023 | 0.0026 | 0.0033 | 0.0041 | 74% |
| Au–O | 2.034 | 2 | 0.0020 | 0.0020 | 0.0023 | 0.0027 | 0.0035 | 0.0043 | 75% |

Where a shell is narrow, a measurement sees its thermal σ² and the static variance of its lengths added together. By kind, and split at any gap of over 0.2 Å, these are:

| Pair | Contacts in the primitive cell | Mean length (Å) | Static variance (Å²) | Thermal σ² at 20 K (Å²) | At 300 K | Range of lengths (Å) | Range of σ² at 300 K |
| --- | --- | --- | --- | --- | --- | --- | --- |
| K–O | 28 | 2.819 | 0.0436 | 0.0068 | 0.0198 | 2.475 to 3.146 | 0.0067 to 0.0442 |
| Rb–O from 2.58 Å | 16 | 2.728 | 0.0091 | 0.0045 | 0.0115 | 2.580 to 2.873 | 0.0064 to 0.0197 |
| Rb–O from 3.15 Å | 8 | 3.187 | 0.0008 | 0.0075 | 0.0282 | 3.146 to 3.227 | 0.0242 to 0.0305 |
| Ta–O | 72 | 2.006 | 0.0197 | 0.0022 | 0.0036 | 1.794 to 2.398 | 0.0015 to 0.0085 |
| Au–O | 8 | 2.019 | 0.0001 | 0.0019 | 0.0026 | 2.008 to 2.034 | 0.0024 to 0.0027 |

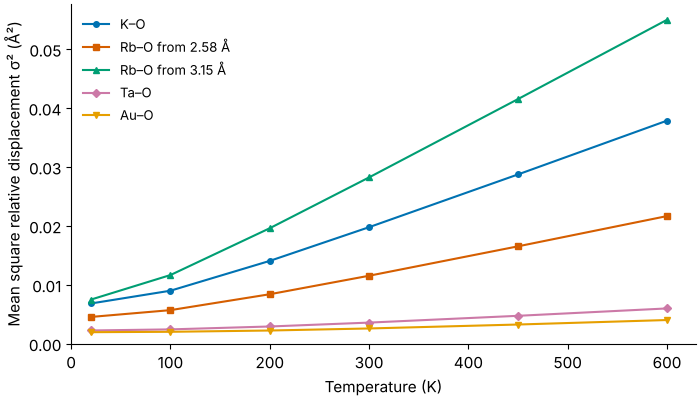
The mean σ² of each kind of near contact in S45. A stiff bond has a small value that rises slowly.

#### Pair distribution

Every pair within 13.5 Å adds a Gaussian of variance σ² at its distance. With ρᵢⱼ(r) the pairs of two elements per Å and per atom, each counted from both of its atoms, ρ the atoms per Å³ and w an element's weight, G(r) = Σ wᵢ·wⱼ·ρᵢⱼ(r)/(⟨w⟩²·r) − 4πr·ρ. Here ρ = 1/15.635. For X-rays w is taken as the atomic number, and for neutrons it is the natural element's scattering length in pymatgen's table. At 300 K, in 1/Å²:

| r (Å) | X-rays | neutrons |
| --- | --- | --- |
| 1.20 | −0.96 | −0.96 |
| 1.30 | −1.04 | −1.04 |
| 1.40 | −1.13 | −1.13 |
| 1.50 | −1.21 | −1.21 |
| 1.60 | −1.29 | −1.29 |
| 1.70 | −1.35 | −1.34 |
| 1.80 | −0.58 | −0.15 |
| 1.90 | 1.71 | 3.31 |
| 2.00 | 1.58 | 3.18 |
| 2.10 | −0.62 | −0.09 |
| 2.20 | −1.08 | −0.75 |
| 2.30 | −1.40 | −1.17 |
| 2.40 | −1.70 | −1.42 |
| 2.50 | −1.75 | −0.77 |
| 2.60 | −1.71 | −0.01 |
| 2.70 | −1.72 | 0.67 |
| 2.80 | −1.75 | 1.45 |
| 2.90 | −1.87 | 1.38 |
| 3.00 | −2.06 | 0.18 |
| 3.10 | −2.05 | −1.02 |
| 3.20 | −0.03 | −1.18 |
| 3.30 | 2.63 | −0.70 |
| 3.40 | 1.76 | −0.73 |
| 3.50 | 0.76 | −0.83 |
| 3.60 | 2.23 | −0.31 |
| 3.70 | 3.27 | 0.37 |
| 3.80 | 4.10 | 1.05 |
| 3.90 | 5.16 | 1.70 |
| 4.00 | 0.53 | 0.47 |
| 4.10 | −0.88 | −0.35 |
| 4.20 | −0.68 | −0.66 |
| 4.30 | 0.71 | −0.17 |
| 4.40 | 1.68 | 0.46 |
| 4.50 | 0.93 | 0.61 |
| 4.60 | −0.44 | 0.41 |
| 4.70 | −1.44 | 0.13 |
| 4.80 | −1.40 | 0.30 |
| 4.90 | −1.08 | 0.64 |
| 5.00 | −1.70 | 0.21 |
| 5.10 | −1.38 | −0.28 |
| 5.20 | −0.91 | −0.59 |
| 5.30 | −1.21 | −0.71 |
| 5.40 | −2.12 | −0.81 |
| 5.50 | −2.41 | −1.07 |
| 5.60 | −2.00 | −1.29 |
| 5.70 | −1.23 | −0.96 |
| 5.80 | −0.58 | −0.71 |
| 5.90 | −0.82 | −0.60 |
| 6.00 | −1.02 | −0.15 |
| 6.10 | −0.27 | 0.48 |
| 6.20 | 0.19 | 0.50 |
| 6.30 | 0.51 | 0.22 |
| 6.40 | 2.44 | 0.66 |
| 6.50 | 2.85 | 0.97 |
| 6.60 | 1.26 | 0.69 |
| 6.70 | 0.87 | 0.40 |
| 6.80 | 0.87 | 0.03 |
| 6.90 | 1.17 | −0.12 |
| 7.00 | 0.96 | −0.03 |
| 7.10 | 0.12 | −0.07 |
| 7.20 | −0.64 | −0.21 |
| 7.30 | −0.51 | −0.18 |
| 7.40 | 0.49 | 0.22 |
| 7.50 | 1.62 | 1.01 |
| 7.60 | 2.63 | 1.75 |
| 7.70 | 2.90 | 1.78 |
| 7.80 | 1.89 | 1.03 |
| 7.90 | −0.01 | −0.18 |
| 8.00 | −1.16 | −1.23 |

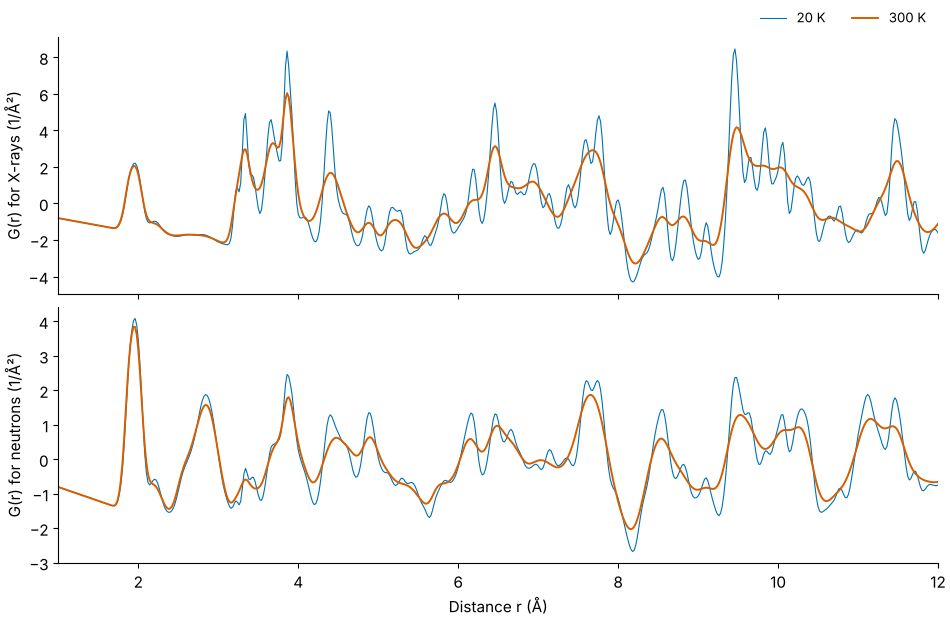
The reduced pair distribution function of S45 at 20 and 300 K, weighted for X-rays and for neutrons. The peaks' widths come from harmonic vibration alone, with no instrument's blur.

#### Kinetic energies and isotopes

An atom's kinetic energy K is half of its share of every mode's energy, and its mean force constant is its mass times its mean square angular frequency. K exceeds the classical 3kT/2 by an amount that, when hot, goes as the force constant over the mass, so among one element's sites the stiffest draws the heavy isotopes most. Modes too soft to count elsewhere are given their classical energy here. For a nominal isotope one unit heavier than the element's mean mass m, whether or not it has one, ln β = (K/kT − 3/2)/(m + 1), to first order in the mass. For the first site below at 300 K that is (55.626/25.852 − 1.5)/(16.00 + 1) = 38.34×10⁻³. Between two phases at equilibrium the difference of their 1000 ln β is the vibrational part of the fractionation, per thousand. In the heaviest elements the nucleus's size matters more.

| Element | Atoms | Nearest neighbour (Å) | K at 20 K (meV) | K at 300 K | K at 600 K | Force constant (N/m) | 1000 ln β at 300 K | At 600 K |
| --- | --- | --- | --- | --- | --- | --- | --- | --- |
| O | 2 | 1.864 | 42.235 | 55.626 | 87.008 | 251 | 38.34 | 10.75 |
| O | 2 | 1.794 | 40.167 | 55.315 | 86.998 | 253 | 37.63 | 10.74 |
| O | 2 | 2.026 | 42.836 | 54.416 | 86.006 | 221 | 35.58 | 9.61 |
| O | 2 | 2.050 | 44.007 | 54.966 | 86.292 | 228 | 36.84 | 9.94 |
| O | 2 | 1.938 | 44.968 | 57.109 | 87.726 | 269 | 41.71 | 11.57 |
| O | 2 | 1.956 | 44.435 | 56.340 | 87.234 | 255 | 39.96 | 11.01 |
| O | 2 | 1.935 | 43.854 | 55.973 | 87.007 | 249 | 39.13 | 10.75 |
| O | 2 | 1.920 | 44.765 | 56.939 | 87.610 | 266 | 41.32 | 11.44 |
| O | 2 | 1.868 | 39.540 | 54.999 | 86.827 | 249 | 36.91 | 10.55 |
| O | 2 | 1.911 | 39.158 | 54.149 | 86.222 | 231 | 34.98 | 9.86 |
| O | 2 | 1.898 | 39.183 | 54.005 | 86.114 | 228 | 34.65 | 9.74 |
| O | 2 | 1.858 | 40.161 | 55.110 | 86.853 | 249 | 37.16 | 10.58 |
| O | 2 | 1.853 | 43.875 | 56.788 | 87.723 | 271 | 40.98 | 11.57 |
| O | 2 | 2.008 | 43.253 | 54.846 | 86.285 | 229 | 36.56 | 9.93 |
| O | 2 | 1.925 | 44.642 | 56.719 | 87.486 | 262 | 40.83 | 11.30 |
| O | 2 | 1.927 | 44.522 | 56.689 | 87.464 | 262 | 40.76 | 11.27 |
| O | 2 | 1.874 | 39.756 | 54.287 | 86.268 | 232 | 35.29 | 9.91 |
| O | 2 | 1.884 | 39.427 | 53.948 | 86.048 | 226 | 34.52 | 9.66 |
| K | 2 | 2.475 | 13.391 | 40.554 | 78.457 | 56 | 1.71 | 0.43 |
| K | 2 | 2.535 | 13.786 | 40.590 | 78.474 | 57 | 1.75 | 0.44 |
| Rb | 2 | 2.580 | 9.314 | 39.674 | 78.009 | 62 | 0.40 | 0.10 |
| Rb | 2 | 2.647 | 9.325 | 39.650 | 77.996 | 60 | 0.39 | 0.10 |
| Ta | 2 | 1.858 | 17.652 | 42.572 | 79.565 | 590 | 0.81 | 0.21 |
| Ta | 2 | 1.794 | 17.020 | 42.603 | 79.611 | 608 | 0.81 | 0.22 |
| Ta | 2 | 1.864 | 16.984 | 42.339 | 79.438 | 552 | 0.76 | 0.20 |
| Ta | 2 | 1.874 | 17.394 | 42.402 | 79.464 | 559 | 0.77 | 0.20 |
| Ta | 2 | 1.884 | 17.467 | 42.420 | 79.475 | 562 | 0.77 | 0.20 |
| Ta | 2 | 1.853 | 17.022 | 42.398 | 79.477 | 564 | 0.77 | 0.20 |
| Au | 2 | 2.026 | 9.488 | 39.940 | 78.157 | 190 | 0.23 | 0.06 |
| Au | 2 | 2.008 | 9.602 | 40.029 | 78.207 | 207 | 0.24 | 0.06 |

### Limits

As a test, six supercells were drawn from the harmonic phonons' own distribution of displacements, with zero-point motion. This is the rms force that the harmonic constants miss in them, as a share of the whole, at the first of 100, 300 and 600 K where it passes 40%. The test's supercell is smaller than the phonons', and has harmonic constants of its own. A large share need not shift an element's mean frequency much.

| T (K) | All atoms of S45 | O | K | Rb | Ta | Au |
| --- | --- | --- | --- | --- | --- | --- |
| 600 | 31% | 29% | 38% | 44% | 33% | 26% |

The motion is harmonic, so the peaks are symmetric. These values have no error bar of their own. With the force constants interpolated between the supercell's own wave vectors, S45 has imaginary modes down to 0.12i THz, which are left out of any sum that meets them. At q = (−1/13, −1/13, 1/13) in the conventional cell's reciprocal axes, interpolation gives 0.12i THz, and a supercell that holds that wave vector gives 0.27 THz. So that mode is an artefact of the interpolation. For Rb in S45 44% of the rms force isn't harmonic at 600 K, so that element's motion is rough from there. No separate long-range electric term is added to the phonons, so the splitting of longitudinal from transverse optical modes is missing at Γ and rough near it.

## Optical properties of KRbTa3AuO9 in polymorph S45

It is one ordered structure, in space group P-1.

#### Set-up

The cell has 60 atoms, and these vectors in Å, which fix the axes x, y and z and all fractional coordinates: a₁ = (9.6390, 0.0142, -0.0095); a₂ = (-4.5727, 8.7053, -0.0012); a₃ = (-0.2641, -2.3776, 11.2000). The ground state is that of r²SCAN+rVV10 in VASP, at 600 eV on a 2×2×2 mesh, with 520 valence electrons.

```
       N       E                     dE             d eps       ncg     rms          rms(c)
DAV:   1    -0.127008137078E+04   -0.12701E+04   -0.25219E+01  7848   0.175E+01    0.171E+02
DAV:   2    -0.126906269109E+04    0.10187E+01   -0.42355E+00  9360   0.109E+01    0.975E+01
DAV:   3    -0.126906225237E+04    0.43872E-03   -0.10719E+00  9592   0.465E+00    0.114E+01
DAV:   4    -0.126904375053E+04    0.18502E-01   -0.22559E-01  9680   0.197E+00    0.898E+00
DAV:   5    -0.126904145160E+04    0.22989E-02   -0.61229E-02 10032   0.110E+00    0.701E+00
DAV:   6    -0.126903875884E+04    0.26928E-02   -0.42223E-02  9504   0.874E-01    0.168E+00
DAV:   7    -0.126903850524E+04    0.25360E-03   -0.88118E-03 10088   0.395E-01    0.162E+00
DAV:   8    -0.126903872153E+04   -0.21629E-03   -0.21731E-03 10016   0.171E-01    0.140E+00
DAV:   9    -0.126903866235E+04    0.59183E-04   -0.11479E-03 10112   0.158E-01    0.362E-01
DAV:  10    -0.126903869474E+04   -0.32388E-04   -0.35506E-04  9304   0.817E-02    0.109E-01
DAV:  11    -0.126903869535E+04   -0.61512E-06   -0.72373E-05  5120   0.433E-02
   1 F= -.12690387E+04 E0= -.12690387E+04  d E =-.767821E-53
```

Its density was then held while many empty bands were found on other meshes. ε₂ is the sum of the squared dipoles of all the vertical transitions at each energy, broadened by Gaussians of 0.1 eV, since tetrahedra need too much memory in so large a cell. This treats electrons and holes as independent, so it has no excitons, no local fields and no transitions that need a phonon. These are the optical run's main settings.

```
ENCUT = 600
NBANDS = 524
ISMEAR = 0
SIGMA = 0.1
METAGGA = R2SCAN
LUSE_VDW = True
BPARAM = 11.95
CPARAM = 0.0093
ICHARG = 11
LOPTICS = True
OMEGAMAX = 120
NEDOS = 12001
CSHIFT = 1e-06
```

#### Convergence

On the 2×2×1 mesh VASP's real part begins with the static tensor:

```
  frequency dependent      REAL DIELECTRIC FUNCTION (independent particle, no local field effects) density-density
     E(ev)        X           Y           Z
    0.000000    4.011673    4.201224    4.015363
```

On the 3×3×2 mesh VASP's real part begins with the static tensor:

```
  frequency dependent      REAL DIELECTRIC FUNCTION (independent particle, no local field effects) density-density
     E(ev)        X           Y           Z
    0.000000    4.012394    4.202027    4.003943
```

| Mesh | Distinct points | Bands | Complete to (eV) | Least direct gap (eV) | ε₁(0) along x | Along y | Along z | Mean |
| --- | --- | --- | --- | --- | --- | --- | --- | --- |
| 2×2×1 | 4 | 528 | 23.24 | 3.695 | 4.011 | 4.201 | 4.015 | 4.076 |
| 3×3×2 | 10 | 528 | 23.06 | 3.642 | 4.012 | 4.202 | 4.004 | 4.072 |

A run is complete up to its top band's lowest level, measured from the valence top. VASP rounds the number of bands up to suit its processors, so two meshes can have unlike numbers. The finer mesh is the one used from here on. As a check, the static limit was also summed directly from the dipoles at the mesh's points, as ε = 1 + (8π e²/V) Σ w r²/ΔE, where r² is the squared dipole as a mean over x, y and z, with e² = 14.400 eV Å, V = 940.37 Å³ and w each point's weight with its spins. That gives 4.072, against 4.073 from VASP. Up to 21 eV, where both runs are complete, this sum is 3.859 on the coarser mesh and 3.856 on the finer. The table shows how this sum and the oscillator strengths build up with the transitions' energy.

| Up to (eV) | ε₁(0) so far | Electrons' worth of strength |
| --- | --- | --- |
| 4 | 1.019 | 0.20 |
| 5 | 1.254 | 3.63 |
| 6 | 1.760 | 14.33 |
| 7 | 2.283 | 29.26 |
| 8 | 2.632 | 42.44 |
| 9 | 2.826 | 51.89 |
| 10 | 3.012 | 63.40 |
| 11 | 3.190 | 76.80 |
| 12 | 3.334 | 89.74 |
| 14 | 3.515 | 110.26 |
| 16 | 3.625 | 127.04 |
| 18 | 3.718 | 145.32 |
| 20 | 3.809 | 167.76 |
| 22 | 3.900 | 195.07 |
| 24 | 3.973 | 221.56 |
| 26 | 4.001 | 233.12 |
| 28 | 4.013 | 238.87 |
| 30 | 4.017 | 241.51 |
| all | 4.072 | 309.57 |

A complete set of bands would give about the cell's 520 electrons, so 210 are missing, all in transitions above 23.06 eV. One electron's strength at the energy ΔE adds (4π e² ħ²/mV)/ΔE² = 1.47 eV²/ΔE² to the static permittivity. So the permittivity here is too low, by at most 210 × 1.47/23.06² = 0.58, and by less as far as those transitions lie higher.

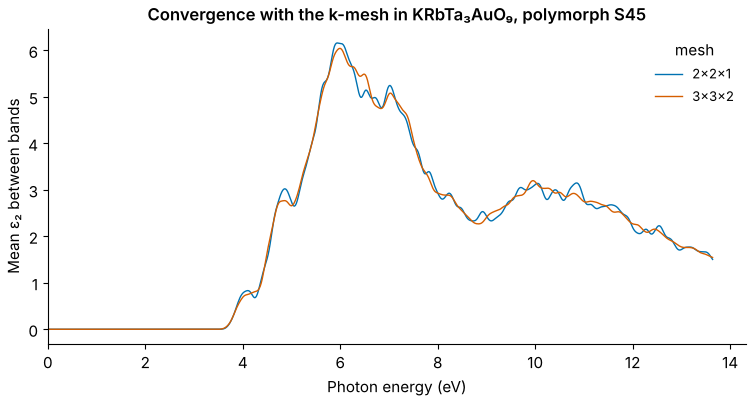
The mean ε₂ of transitions between bands on each k-mesh, as calculated, with no shift and no further smoothing.

#### The gap

The band edges were sought on the finer mesh and in a further run at the held density, at Γ and at the band edges' own points. These are VASP's levels in eV round the gap, where the edges and the least direct gap lie.

```
 k-point     2 :       0.3333    0.3333    0.5000
  band No.  band energies     occupation
    259       2.7297      2.00000
    260       2.7697      2.00000
    261       6.4808      0.00000
    262       6.5897      0.00000
 k-point     1 :       0.0000    0.0000    0.5000
  band No.  band energies     occupation
    259       2.7246      2.00000
    260       2.7679      2.00000
    261       6.4099      0.00000
    262       6.5555      0.00000
```

So r²SCAN+rVV10 has the valence top at (0.333, 0.333, 0.5) and the conduction bottom at (0, 0, 0.5), and its gap is 6.4099 − 2.7697 = 3.640 eV. The least direct gap is 3.642 eV, at (0, 0, 0.5).

A semilocal functional tends to make gaps too narrow, so the levels were calculated again in the hybrid HSE06. A gap needs fewer k-points than a spectrum does. It was run at 500 eV on a 2×2×1 mesh, with the band edges' own points added at no weight where the mesh lacks them. r²SCAN was run first with the same settings and no rVV10, to give the starting orbitals and a gap to compare with.

```
 k-point     5 :       0.3333    0.3333    0.5000
  band No.  band energies     occupation
    259       2.7500      2.00000
    260       2.7906      2.00000
    261       6.5072      0.00000
    262       6.6163      0.00000
 k-point     6 :       0.0000    0.0000    0.5000
  band No.  band energies     occupation
    259       2.7455      2.00000
    260       2.7892      2.00000
    261       6.4388      0.00000
    262       6.5807      0.00000
```

Its gap is 6.4388 − 2.7906 = 3.648 eV, and its least direct gap among these few points 3.650 eV. The hybrid then took these settings and cycles.

```
ENCUT = 500
NBANDS = 304
GGA = PE
LHFCALC = True
HFSCREEN = 0.20787
PRECFOCK = Fast
```

```
       N       E                     dE             d eps       ncg     rms          rms(c)
DAV:   1    -0.624316558260E+03   -0.62432E+03   -0.14658E+01  5200   0.147E+01    0.270E+02
DAV:   2    -0.624531747345E+03   -0.21519E+00   -0.20585E+00  7000   0.518E+00    0.338E+02
DAV:   3    -0.624506729589E+03    0.25018E-01   -0.29145E-01  6632   0.211E+00    0.321E+02
DAV:   4    -0.624501363332E+03    0.53663E-02   -0.69506E-02  6352   0.893E-01    0.269E+02
DAV:   5    -0.624505407051E+03   -0.40437E-02   -0.26138E-02  5528   0.527E-01    0.222E+02
DAV:   6    -0.624510239965E+03   -0.48329E-02   -0.95707E-03  3928   0.362E-01    0.175E+02
DAV:   7    -0.624514039813E+03   -0.37998E-02   -0.55023E-03  3224   0.363E-01    0.138E+02
DAV:   8    -0.624516862702E+03   -0.28229E-02   -0.45278E-03  3008   0.340E-01    0.110E+02
DAV:   9    -0.624519011527E+03   -0.21488E-02   -0.47349E-03  2960   0.356E-01    0.890E+01
DAV:  10    -0.624520514514E+03   -0.15030E-02   -0.33234E-03  2624   0.289E-01    0.718E+01
DAV:  11    -0.624521529484E+03   -0.10150E-02   -0.19580E-03  2424   0.291E-01    0.563E+01
DAV:  12    -0.624522205765E+03   -0.67628E-03   -0.14624E-03  2280   0.262E-01    0.440E+01
DAV:  13    -0.624522666910E+03   -0.46115E-03   -0.12436E-03  2280   0.266E-01
   1 F= -.62452267E+03 E0= -.62452267E+03  d E =-.174529E-94
```

These are its levels at every point that was run.

```
 k-point     1 :       0.0000    0.0000    0.0000
  band No.  band energies     occupation
    259       2.1221      2.00000
    260       2.1606      2.00000
    261       6.8261      0.00000
    262       6.8476      0.00000
 k-point     2 :       0.5000    0.0000    0.0000
  band No.  band energies     occupation
    259       2.0806      2.00000
    260       2.1057      2.00000
    261       6.8397      0.00000
    262       6.9504      0.00000
 k-point     3 :       0.0000    0.5000    0.0000
  band No.  band energies     occupation
    259       2.0567      2.00000
    260       2.1226      2.00000
    261       6.7851      0.00000
    262       6.9163      0.00000
 k-point     4 :       0.5000    0.5000    0.0000
  band No.  band energies     occupation
    259       2.0937      2.00000
    260       2.1371      2.00000
    261       6.8434      0.00000
    262       6.9468      0.00000
 k-point     5 :       0.3333    0.3333    0.5000
  band No.  band energies     occupation
    259       2.1092      2.00000
    260       2.1555      2.00000
    261       6.8263      0.00000
    262       6.9477      0.00000
 k-point     6 :       0.0000    0.0000    0.5000
  band No.  band energies     occupation
    259       2.0842      2.00000
    260       2.1599      2.00000
    261       6.7646      0.00000
    262       6.9092      0.00000
```

The valence top lies at Γ and the conduction bottom at (0, 0, 0.5), so the gap is 6.7646 − 2.1606 = 4.604 eV. Among these points the least direct gap is 4.605 eV, at (0, 0, 0.5). At the same settings the hybrid thus changes the gap by +0.956 eV. Those settings, with no rVV10, a lower cutoff and fewer points, take the gap from r²SCAN+rVV10's 3.640 to 3.648 eV, which no error bar here covers. Against the gap of the spectrum's own bands, HSE06's lies 4.6040 − 3.6402 = 0.9638 eV higher. Moving all their empty levels up by that puts their least direct gap at 3.642 + 0.964 = 4.61 eV.

For an error bar both were run again on a 1×1×1 mesh. First r²SCAN, then HSE06:

```
 k-point     2 :       0.3333    0.3333    0.5000
  band No.  band energies     occupation
    259       2.7499      2.00000
    260       2.7894      2.00000
    261       6.5078      0.00000
    262       6.6163      0.00000
 k-point     3 :       0.0000    0.0000    0.5000
  band No.  band energies     occupation
    259       2.7451      2.00000
    260       2.7880      2.00000
    261       6.4385      0.00000
    262       6.5814      0.00000
```

```
 k-point     2 :       0.3333    0.3333    0.5000
  band No.  band energies     occupation
    259       2.1099      2.00000
    260       2.1576      2.00000
    261       6.8255      0.00000
    262       6.9471      0.00000
 k-point     3 :       0.0000    0.0000    0.5000
  band No.  band energies     occupation
    259       2.0663      2.00000
    260       2.1418      2.00000
    261       6.7749      0.00000
    262       6.9183      0.00000
```

Here the gaps are 6.4385 − 2.7894 = 3.649 eV and 6.7749 − 2.1576 = 4.617 eV, so the hybrid's change is +0.968 eV. HSE06's gaps on the two meshes differ by |4.6040 − 4.6173| = 0.0133 eV.

Heavy atoms' orbitals make up part of the band edges, so r²SCAN was also run with spinors and spin–orbit coupling, self-consistently on a 2×2×1 mesh with the band edges' own points added. These are the edges without the coupling, and then with it, where each level holds one electron.

```
 k-point     5 :       0.3333    0.3333    0.5000
  band No.  band energies     occupation
    259       2.5395      2.00000
    260       2.5796      2.00000
    261       6.2934      0.00000
    262       6.4024      0.00000
 k-point     6 :       0.0000    0.0000    0.5000
  band No.  band energies     occupation
    259       2.5349      2.00000
    260       2.5781      2.00000
    261       6.2252      0.00000
    262       6.3668      0.00000
```

```
 k-point     5 :       0.3333    0.3333    0.5000
  band No.  band energies     occupation
    517       2.7331      1.00000
    518       2.7331      1.00000
    519       2.7947      1.00000
    520       2.7947      1.00000
    521       6.2424      0.00000
    522       6.2424      0.00000
    523       6.3280      0.00000
    524       6.3280      0.00000
 k-point     6 :       0.0000    0.0000    0.5000
  band No.  band energies     occupation
    517       2.7345      1.00000
    518       2.7345      1.00000
    519       2.7906      1.00000
    520       2.7906      1.00000
    521       6.1700      0.00000
    522       6.1700      0.00000
    523       6.3101      0.00000
    524       6.3101      0.00000
```

The gap goes from 6.2252 − 2.5796 = 3.646 eV to 6.1700 − 2.7947 = 3.375 eV, a change of -0.270 eV. Added to HSE06's gap, that gives 4.33 eV. The spectrum below leaves the coupling out.

#### Which transitions are allowed

A transition's oscillator strength along an axis is f = ΔE |r|² / (ħ²/2m), with r the dipole between its two states, read from VASP's file WAVEDER. It is added up over degenerate levels, for one spin. ħ²/2m is 3.810 eV Å². Here and below, physical constants are CODATA's. V1 is the highest filled band and C1 the lowest empty one. Here a transition counts as allowed if f reaches 0.05 along some axis, as forbidden if it stays under 0.001, and as weak in between. These are the lowest at the points of the further run, among those from at most the 11 highest filled bands to at most the 7 lowest empty ones, with r²SCAN+rVV10's own energies.

At (0, 0, 0.5):

| ΔE (eV) | From | To | r² along x, y, z (Å²) | f along x | f along y | f along z | Kind |
| --- | --- | --- | --- | --- | --- | --- | --- |
| 3.642 | V1 (O p 46% and Au d 46%) | C1 (Ta d 81%) | 0.0012, 0.0120, 0.0012 | 0.0012 | 0.0114 | 0.0011 | weak |
| 3.685 | V2 (Au d 51% and O p 44%) | C1 (Ta d 81%) | 0.0001, 0.0013, 0.0020 | 0.0001 | 0.0013 | 0.0020 | weak |
| 3.731 | V3 (Au d 51% and O p 42%) | C1 (Ta d 81%) | 0.0000, 0.0000, 0.0000 | 0.0000 | 0.0000 | 0.0000 | forbidden |
| 3.746 | V4 (Au d 52% and O p 41%) | C1 (Ta d 81%) | 0.0000, 0.0000, 0.0000 | 0.0000 | 0.0000 | 0.0000 | forbidden |
| 3.764 | V5 (Au d 51% and O p 43%) | C1 (Ta d 81%) | 0.0007, 0.0052, 0.0097 | 0.0006 | 0.0051 | 0.0095 | weak |
| 3.788 | V1 (O p 46% and Au d 46%) | C2 (Ta d 87%) | 0.0000, 0.0000, 0.0000 | 0.0000 | 0.0000 | 0.0000 | forbidden |
| 3.822 | V1 (O p 46% and Au d 46%) | C3 (Ta d 88%) | 0.0189, 0.0110, 0.0033 | 0.0190 | 0.0110 | 0.0033 | weak |
| 3.831 | V2 (Au d 51% and O p 44%) | C2 (Ta d 87%) | 0.0000, 0.0000, 0.0000 | 0.0000 | 0.0000 | 0.0000 | forbidden |
| 3.833 | V6 (Au d 47% and O p 45%) | C1 (Ta d 81%) | 0.0000, 0.0000, 0.0000 | 0.0000 | 0.0000 | 0.0000 | forbidden |
| 3.861 | V7 (Au d 52% and O p 39%) | C1 (Ta d 81%) | 0.0101, 0.0012, 0.0140 | 0.0103 | 0.0012 | 0.0142 | weak |
| 3.865 | V2 (Au d 51% and O p 44%) | C3 (Ta d 88%) | 0.0059, 0.0008, 0.0120 | 0.0060 | 0.0008 | 0.0122 | weak |
| 3.877 | V3 (Au d 51% and O p 42%) | C2 (Ta d 87%) | 0.0030, 0.0009, 0.0069 | 0.0031 | 0.0009 | 0.0070 | weak |

At (0.333, 0.333, 0.5):

| ΔE (eV) | From | To | r² along x, y, z (Å²) | f along x | f along y | f along z | Kind |
| --- | --- | --- | --- | --- | --- | --- | --- |
| 3.711 | V1 (O p 48% and Au d 47%) | C1 (Ta d 85%) | 0.0317, 0.0008, 0.0018 | 0.0309 | 0.0008 | 0.0017 | weak |
| 3.751 | V2 (Au d 49% and O p 45%) | C1 (Ta d 85%) | 0.0005, 0.0043, 0.0049 | 0.0005 | 0.0043 | 0.0048 | weak |
| 3.798 | V3 (Au d 49% and O p 43%) | C1 (Ta d 85%) | 0.0000, 0.0011, 0.0000 | 0.0000 | 0.0011 | 0.0000 | weak |
| 3.820 | V1 (O p 48% and Au d 47%) | C2 (Ta d 85%) | 0.0000, 0.0122, 0.0001 | 0.0001 | 0.0122 | 0.0001 | weak |
| 3.823 | V4 (Au d 49% and O p 43%) | C1 (Ta d 85%) | 0.0001, 0.0008, 0.0040 | 0.0001 | 0.0008 | 0.0040 | weak |
| 3.859 | V5 (Au d 46% and O p 43%) | C1 (Ta d 85%) | 0.0037, 0.0037, 0.0029 | 0.0038 | 0.0038 | 0.0029 | weak |
| 3.860 | V2 (Au d 49% and O p 45%) | C2 (Ta d 85%) | 0.0109, 0.0011, 0.0003 | 0.0110 | 0.0011 | 0.0003 | weak |
| 3.865 | V1 (O p 48% and Au d 47%) | C3 (Ta d 86%) | 0.0192, 0.0052, 0.0003 | 0.0195 | 0.0053 | 0.0003 | weak |
| 3.865 | V6 (Au d 50% and O p 44%) | C1 (Ta d 85%) | 0.0000, 0.0018, 0.0015 | 0.0000 | 0.0018 | 0.0015 | weak |
| 3.905 | V2 (Au d 49% and O p 45%) | C3 (Ta d 86%) | 0.0002, 0.0018, 0.0003 | 0.0002 | 0.0018 | 0.0003 | weak |
| 3.906 | V3 (Au d 49% and O p 43%) | C2 (Ta d 85%) | 0.0026, 0.0013, 0.0017 | 0.0027 | 0.0014 | 0.0018 | weak |
| 3.909 | V7 (Au d 49% and O p 43%) | C1 (Ta d 85%) | 0.0005, 0.0156, 0.0010 | 0.0005 | 0.0160 | 0.0010 | weak |

At Γ:

| ΔE (eV) | From | To | r² along x, y, z (Å²) | f along x | f along y | f along z | Kind |
| --- | --- | --- | --- | --- | --- | --- | --- |
| 3.724 | V1 (O p 47% and Au d 46%) | C1 (Ta d 74%) | 0.0008, 0.0034, 0.0001 | 0.0008 | 0.0033 | 0.0001 | weak |
| 3.732 | V2 (Au d 49% and O p 45%) | C1 (Ta d 74%) | 0.0000, 0.0000, 0.0000 | 0.0000 | 0.0000 | 0.0000 | forbidden |
| 3.737 | V1 (O p 47% and Au d 46%) | C2 (Ta d 86%) | 0.0000, 0.0000, 0.0000 | 0.0000 | 0.0000 | 0.0000 | forbidden |
| 3.745 | V2 (Au d 49% and O p 45%) | C2 (Ta d 86%) | 0.0001, 0.0046, 0.0034 | 0.0001 | 0.0045 | 0.0034 | weak |
| 3.749 | V3 (Au d 51% and O p 43%) | C1 (Ta d 74%) | 0.0000, 0.0000, 0.0000 | 0.0000 | 0.0000 | 0.0000 | forbidden |
| 3.762 | V3 (Au d 51% and O p 43%) | C2 (Ta d 86%) | 0.0000, 0.0324, 0.0003 | 0.0000 | 0.0320 | 0.0003 | weak |
| 3.778 | V4 (Au d 51% and O p 43%) | C1 (Ta d 74%) | 0.0102, 0.0010, 0.0172 | 0.0101 | 0.0010 | 0.0170 | weak |
| 3.791 | V4 (Au d 51% and O p 43%) | C2 (Ta d 86%) | 0.0000, 0.0000, 0.0000 | 0.0000 | 0.0000 | 0.0000 | forbidden |
| 3.797 | V1 (O p 47% and Au d 46%) | C3 (Ta d 86%) | 0.0248, 0.0091, 0.0000 | 0.0247 | 0.0091 | 0.0000 | weak |
| 3.805 | V2 (Au d 49% and O p 45%) | C3 (Ta d 86%) | 0.0000, 0.0000, 0.0000 | 0.0000 | 0.0000 | 0.0000 | forbidden |
| 3.821 | V3 (Au d 51% and O p 43%) | C3 (Ta d 86%) | 0.0000, 0.0000, 0.0000 | 0.0000 | 0.0000 | 0.0000 | forbidden |
| 3.851 | V4 (Au d 51% and O p 43%) | C3 (Ta d 86%) | 0.0002, 0.0013, 0.0000 | 0.0002 | 0.0013 | 0.0000 | weak |

The lowest transition, at (0, 0, 0.5), goes from O p 46% and Au d 46% to Ta d 81%. It is weak, with f = 0.011 along y. The lowest allowed one at the points listed lies 0.291 eV higher, at (0, 0, 0.5).

#### The spectrum

These are rows of VASP's imaginary part, every 0.1 eV and then every 0.5, on the 3×3×2 mesh, from just under the gap, before any shift.

```
  frequency dependent IMAGINARY DIELECTRIC FUNCTION (independent particle, no local field effects) density-density
     E(ev)      X         Y         Z
    3.400000    0.000006    0.000019    0.000004
    3.500000    0.000781    0.001443    0.000436
    3.600000    0.017546    0.023416    0.010316
    3.700000    0.097971    0.114944    0.063320
    3.800000    0.329837    0.306620    0.194014
    3.900000    0.625705    0.499531    0.427906
    4.000000    0.692807    0.674853    0.674913
    4.100000    0.519180    0.922605    0.802759
    4.200000    0.329760    1.148616    0.922427
    4.300000    0.381226    1.260901    0.845528
    4.400000    0.669891    1.682521    0.910450
    4.500000    1.083535    2.588220    1.297634
    4.600000    1.423209    3.253180    1.773170
    4.700000    2.147696    3.542253    2.144525
    4.800000    2.751129    3.369800    2.184410
    4.900000    2.863196    3.054028    2.324403
    5.000000    2.666464    2.752590    2.539248
    5.100000    3.031113    2.715011    2.763029
    5.200000    3.433941    2.983518    3.216653
    5.300000    3.443822    3.512746    3.765816
    5.400000    3.799310    4.090818    3.896965
    5.500000    4.302072    4.631410    4.298355
    5.600000    4.649453    5.286436    4.872360
    5.700000    4.856025    5.917388    5.140487
    5.800000    5.228244    6.335919    5.298631
    5.900000    5.712031    6.495999    5.619865
    6.000000    6.124713    6.366454    5.637263
    6.100000    6.339948    6.086652    5.147075
    6.200000    6.139599    5.773335    5.037055
    6.300000    6.167416    5.623556    5.087646
    6.400000    5.768860    5.491504    5.048676
    6.500000    5.594277    5.820330    5.068945
    6.600000    5.308180    5.578680    4.686603
    6.700000    4.936870    5.182399    4.410629
    6.800000    4.915630    4.993950    4.401004
    6.900000    4.801568    4.968164    4.667108
    7.000000    4.899868    5.123268    5.141192
    7.100000    4.978099    5.008668    4.965616
    7.200000    4.719798    4.867395    4.976109
    7.300000    4.351199    4.588658    5.171670
    7.400000    4.277479    4.204320    5.048628
    7.500000    3.884772    4.063827    4.297121
    7.600000    3.468377    3.830193    3.772603
    7.700000    3.069835    3.542150    3.706308
    7.800000    2.813219    3.299120    3.759897
    7.900000    2.722554    3.018276    3.373035
    8.000000    2.745649    2.957682    3.086489
    8.100000    2.747121    2.930840    2.995316
    8.200000    2.788199    2.887434    2.996599
    8.300000    2.635082    2.888257    2.965345
    8.400000    2.427939    2.747423    2.814485
    8.500000    2.310169    2.656547    2.649483
    8.600000    2.208404    2.576466    2.537302
    8.700000    2.123205    2.465167    2.422196
    8.800000    2.136735    2.394754    2.291443
    8.900000    2.137282    2.441350    2.264950
    9.000000    2.337437    2.519098    2.342369
    9.100000    2.630612    2.488674    2.390962
    9.200000    2.764256    2.427140    2.455133
    9.300000    2.860284    2.449001    2.490441
    9.400000    2.963389    2.523228    2.514673
    9.500000    3.081992    2.575799    2.609821
    9.600000    3.219137    2.667741    2.695989
    9.700000    3.240097    2.695921    2.728952
    9.800000    3.217630    2.728757    2.922955
    9.900000    3.347811    2.961268    3.153916
   10.000000    3.369417    2.977112    3.163201
   10.100000    3.233266    2.967461    2.963755
   10.200000    3.255037    2.953367    2.890863
   10.300000    3.200492    2.935315    2.922555
   10.400000    2.964771    2.946305    2.893441
   10.500000    2.953602    2.995012    2.918430
   10.600000    2.786675    2.989425    2.803947
   10.700000    2.734810    3.018118    2.866776
   10.800000    2.875301    3.068832    2.847835
   10.900000    2.876895    3.027038    2.628659
   11.000000    2.737752    2.895765    2.595335
   11.100000    2.698329    2.812100    2.753360
   11.200000    2.640780    2.789246    2.804651
   11.300000    2.566739    2.825808    2.752497
   11.400000    2.484625    2.873678    2.654303
   11.500000    2.438229    2.852633    2.549693
   11.600000    2.279335    2.724740    2.565831
   11.700000    2.211965    2.752927    2.612714
   11.800000    2.138287    2.691680    2.578211
   11.900000    2.026267    2.600568    2.444473
   12.000000    1.985614    2.499764    2.327943
   12.100000    1.966269    2.527587    2.249872
   12.200000    1.885005    2.437996    2.141983
   12.300000    1.830342    2.319030    2.101666
   12.400000    1.981128    2.385832    2.054814
   12.500000    2.074716    2.347595    1.987416
   12.600000    1.995379    2.264242    1.905353
   12.700000    1.868761    2.171617    1.841877
   12.800000    1.834813    2.065418    1.798001
   12.900000    1.795889    2.000039    1.700917
   13.000000    1.706687    1.914074    1.697036
   13.100000    1.638143    1.890622    1.756464
   13.200000    1.607357    1.906729    1.756813
   13.300000    1.588493    1.858101    1.684421
   13.400000    1.545501    1.802406    1.589617
   13.500000    1.527018    1.718919    1.584159
   13.600000    1.502731    1.630987    1.551530
   14.000000    1.470665    1.461853    1.455269
   14.500000    1.362472    1.334181    1.371752
   15.000000    1.269998    1.246039    1.377196
   15.500000    1.261484    1.164302    1.211383
   16.000000    1.264221    1.185699    1.198336
   16.500000    1.271054    1.083535    1.125190
   17.000000    1.303102    1.130068    1.471149
   17.500000    1.289776    1.226318    1.312977
   18.000000    1.349653    1.211015    1.357726
   18.500000    1.308371    1.257591    1.470365
   19.000000    1.295031    1.272249    1.275986
   19.500000    1.383989    1.456741    1.370816
   20.000000    1.773320    1.409254    1.404586
   20.500000    1.546252    1.443312    1.432515
   21.000000    1.499957    1.546602    1.518086
   21.500000    1.478476    1.418187    1.488322
   22.000000    1.360372    1.303048    1.308212
   22.500000    1.414557    1.365546    1.510441
   23.000000    1.457122    1.372951    1.455347
```

Every transition under 30 eV was moved up by the 0.964 eV that brings the gap to HSE06's, with its dipole kept, and ε₁ was found again. That takes the mean static permittivity from 4.07 to 3.74, with principal values from 3.62 to 3.94.

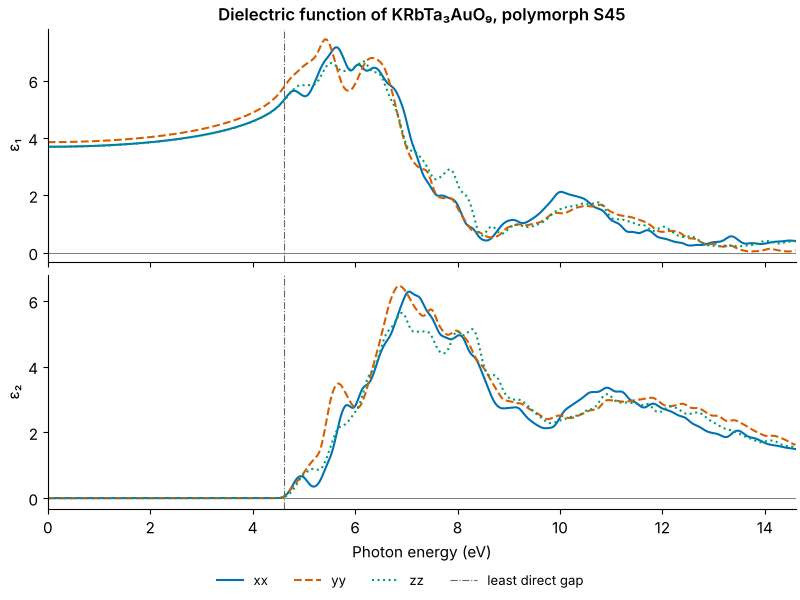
The real (top) and imaginary (bottom) diagonal parts of the dielectric tensor from independent transitions in r²SCAN+rVV10, moved up by 0.96 eV to HSE06's gap, smoothed by 0.05 eV.

The table gives the tensor that results, in the axes above, each value as a mean over 0.02 eV. The complex index is n + ik = √ε, the absorption coefficient is α = 4πk/λ, and the reflectance face on is |(√ε − 1)/(√ε + 1)|². In the table n, k and α are those of the mean of the tensor's diagonal, and R is the mean over its three principal polarisations.

| Energy (eV) | ε₁ xx | ε₁ yy | ε₁ zz | ε₁ xy | ε₁ xz | ε₁ yz | ε₂ xx | ε₂ yy | ε₂ zz | ε₂ xy | ε₂ xz | ε₂ yz | n | k | α (1/µm) | R (%) |
| --- | --- | --- | --- | --- | --- | --- | --- | --- | --- | --- | --- | --- | --- | --- | --- | --- |
| 0.0 | 3.69 | 3.85 | 3.69 | 0.06 | -0.04 | -0.12 | 0.00 | 0.00 | 0.00 | 0.00 | 0.00 | 0.00 | 1.935 | 0.000 | 0.00 | 10.1 |
| 0.5 | 3.70 | 3.86 | 3.70 | 0.06 | -0.04 | -0.12 | 0.00 | 0.00 | 0.00 | 0.00 | 0.00 | 0.00 | 1.938 | 0.000 | 0.00 | 10.2 |
| 1.0 | 3.73 | 3.90 | 3.72 | 0.06 | -0.04 | -0.12 | 0.00 | 0.00 | 0.00 | 0.00 | 0.00 | 0.00 | 1.945 | 0.000 | 0.00 | 10.3 |
| 1.5 | 3.78 | 3.95 | 3.77 | 0.07 | -0.04 | -0.13 | 0.00 | 0.00 | 0.00 | 0.00 | 0.00 | 0.00 | 1.958 | 0.000 | 0.00 | 10.5 |
| 2.0 | 3.85 | 4.03 | 3.84 | 0.07 | -0.05 | -0.13 | 0.00 | 0.00 | 0.00 | 0.00 | 0.00 | 0.00 | 1.977 | 0.000 | 0.00 | 10.8 |
| 2.5 | 3.95 | 4.15 | 3.94 | 0.08 | -0.05 | -0.14 | 0.00 | 0.00 | 0.00 | 0.00 | 0.00 | 0.00 | 2.004 | 0.000 | 0.00 | 11.2 |
| 3.0 | 4.09 | 4.31 | 4.08 | 0.09 | -0.06 | -0.16 | 0.00 | 0.00 | 0.00 | 0.00 | 0.00 | 0.00 | 2.040 | 0.000 | 0.00 | 11.7 |
| 3.5 | 4.29 | 4.54 | 4.28 | 0.11 | -0.07 | -0.18 | 0.00 | 0.00 | 0.00 | 0.00 | 0.00 | 0.00 | 2.090 | 0.000 | 0.00 | 12.4 |
| 3.7 | 4.39 | 4.65 | 4.38 | 0.13 | -0.08 | -0.19 | 0.00 | 0.00 | 0.00 | 0.00 | 0.00 | 0.00 | 2.116 | 0.000 | 0.00 | 12.8 |
| 3.8 | 4.45 | 4.72 | 4.44 | 0.13 | -0.08 | -0.20 | 0.00 | 0.00 | 0.00 | 0.00 | 0.00 | 0.00 | 2.130 | 0.000 | 0.00 | 13.0 |
| 3.9 | 4.51 | 4.80 | 4.50 | 0.14 | -0.09 | -0.21 | 0.00 | 0.00 | 0.00 | 0.00 | 0.00 | 0.00 | 2.145 | 0.000 | 0.00 | 13.2 |
| 4.0 | 4.58 | 4.88 | 4.57 | 0.15 | -0.09 | -0.22 | 0.00 | 0.00 | 0.00 | 0.00 | 0.00 | 0.00 | 2.163 | 0.000 | 0.00 | 13.5 |
| 4.1 | 4.66 | 4.97 | 4.65 | 0.16 | -0.10 | -0.23 | 0.00 | 0.00 | 0.00 | 0.00 | 0.00 | 0.00 | 2.181 | 0.000 | 0.00 | 13.8 |
| 4.2 | 4.74 | 5.07 | 4.73 | 0.17 | -0.11 | -0.24 | 0.00 | 0.00 | 0.00 | 0.00 | 0.00 | 0.00 | 2.202 | 0.000 | 0.00 | 14.1 |
| 4.3 | 4.84 | 5.19 | 4.83 | 0.18 | -0.11 | -0.26 | 0.00 | 0.00 | 0.00 | 0.00 | 0.00 | 0.00 | 2.226 | 0.000 | 0.00 | 14.4 |
| 4.4 | 4.95 | 5.33 | 4.95 | 0.20 | -0.12 | -0.28 | 0.00 | 0.00 | 0.00 | 0.00 | 0.00 | 0.00 | 2.253 | 0.000 | 0.00 | 14.8 |
| 4.5 | 5.10 | 5.51 | 5.09 | 0.23 | -0.14 | -0.30 | 0.00 | 0.00 | 0.00 | 0.00 | 0.00 | 0.00 | 2.287 | 0.000 | 0.00 | 15.3 |
| 4.6 | 5.30 | 5.75 | 5.27 | 0.26 | -0.15 | -0.34 | 0.00 | 0.00 | 0.00 | 0.00 | 0.00 | 0.00 | 2.332 | 0.000 | 0.00 | 15.9 |
| 4.7 | 5.54 | 6.00 | 5.49 | 0.30 | -0.19 | -0.39 | 0.16 | 0.17 | 0.10 | 0.03 | 0.00 | -0.03 | 2.382 | 0.030 | 1.44 | 16.7 |
| 4.8 | 5.68 | 6.20 | 5.71 | 0.36 | -0.23 | -0.43 | 0.45 | 0.38 | 0.27 | 0.07 | -0.02 | -0.11 | 2.423 | 0.076 | 3.69 | 17.3 |
| 4.9 | 5.58 | 6.35 | 5.85 | 0.38 | -0.25 | -0.39 | 0.68 | 0.55 | 0.53 | 0.18 | -0.10 | -0.15 | 2.437 | 0.120 | 5.98 | 17.5 |
| 5.0 | 5.44 | 6.53 | 5.83 | 0.27 | -0.20 | -0.37 | 0.66 | 0.78 | 0.74 | 0.26 | -0.14 | -0.16 | 2.440 | 0.148 | 7.51 | 17.6 |
| 5.1 | 5.51 | 6.65 | 5.85 | 0.21 | -0.15 | -0.39 | 0.42 | 1.00 | 0.85 | 0.16 | -0.14 | -0.08 | 2.455 | 0.155 | 8.00 | 17.8 |
| 5.2 | 5.89 | 6.76 | 5.83 | 0.29 | -0.13 | -0.57 | 0.32 | 1.19 | 0.90 | 0.13 | -0.08 | -0.08 | 2.487 | 0.162 | 8.52 | 18.3 |
| 5.3 | 6.33 | 7.08 | 6.03 | 0.37 | -0.22 | -0.78 | 0.46 | 1.34 | 0.83 | 0.15 | -0.02 | -0.29 | 2.551 | 0.172 | 9.22 | 19.2 |
| 5.4 | 6.69 | 7.50 | 6.42 | 0.41 | -0.33 | -0.72 | 0.83 | 1.98 | 1.02 | 0.26 | -0.09 | -0.68 | 2.632 | 0.243 | 13.29 | 20.5 |
| 5.5 | 6.87 | 7.33 | 6.62 | 0.39 | -0.37 | -0.46 | 1.17 | 2.90 | 1.46 | 0.30 | -0.25 | -0.86 | 2.657 | 0.347 | 19.36 | 21.3 |
| 5.6 | 7.19 | 6.72 | 6.60 | 0.45 | -0.26 | -0.24 | 1.66 | 3.41 | 1.94 | 0.36 | -0.36 | -0.97 | 2.652 | 0.441 | 25.01 | 21.8 |
| 5.7 | 7.11 | 6.07 | 6.34 | 0.44 | -0.18 | 0.16 | 2.41 | 3.53 | 2.19 | 0.54 | -0.34 | -1.04 | 2.603 | 0.521 | 30.09 | 21.7 |
| 5.8 | 6.67 | 5.68 | 6.33 | 0.31 | -0.15 | 0.53 | 2.85 | 3.23 | 2.22 | 0.65 | -0.35 | -0.73 | 2.553 | 0.542 | 31.84 | 21.1 |
| 5.9 | 6.27 | 5.62 | 6.41 | 0.13 | -0.10 | 0.61 | 2.79 | 2.94 | 2.40 | 0.62 | -0.32 | -0.28 | 2.528 | 0.536 | 32.06 | 20.7 |
| 6.0 | 6.50 | 5.86 | 6.48 | 0.19 | -0.18 | 0.36 | 2.73 | 2.71 | 2.62 | 0.51 | -0.32 | 0.06 | 2.560 | 0.525 | 31.91 | 20.9 |
| 6.1 | 6.59 | 6.27 | 6.63 | 0.23 | -0.15 | 0.08 | 3.22 | 2.76 | 2.86 | 0.63 | -0.45 | 0.11 | 2.611 | 0.565 | 34.92 | 21.8 |
| 6.2 | 6.30 | 6.66 | 6.69 | 0.18 | -0.06 | -0.11 | 3.44 | 3.16 | 3.47 | 0.69 | -0.41 | 0.01 | 2.638 | 0.636 | 39.99 | 22.7 |
| 6.3 | 6.40 | 6.81 | 6.32 | 0.17 | -0.17 | -0.17 | 3.53 | 3.72 | 3.83 | 0.76 | -0.43 | -0.06 | 2.645 | 0.698 | 44.58 | 23.2 |
| 6.4 | 6.48 | 6.77 | 6.30 | 0.15 | -0.07 | -0.27 | 3.97 | 4.28 | 3.99 | 0.87 | -0.67 | -0.17 | 2.665 | 0.765 | 49.64 | 24.0 |
| 6.5 | 6.28 | 6.65 | 6.23 | 0.04 | 0.15 | -0.20 | 4.46 | 4.86 | 4.53 | 1.09 | -0.60 | -0.30 | 2.671 | 0.864 | 56.95 | 24.9 |
| 6.6 | 5.97 | 6.38 | 5.78 | -0.24 | 0.11 | -0.14 | 4.75 | 5.54 | 5.02 | 1.19 | -0.54 | -0.26 | 2.641 | 0.966 | 64.62 | 25.6 |
| 6.7 | 5.81 | 5.76 | 5.32 | -0.49 | 0.16 | -0.22 | 4.96 | 6.06 | 5.16 | 1.14 | -0.62 | -0.20 | 2.591 | 1.041 | 70.69 | 26.0 |
| 6.8 | 5.66 | 5.07 | 5.02 | -0.65 | 0.25 | -0.42 | 5.42 | 6.45 | 5.41 | 1.07 | -0.68 | -0.35 | 2.554 | 1.128 | 77.74 | 26.7 |
| 6.9 | 5.23 | 4.27 | 4.43 | -0.78 | 0.41 | -0.33 | 5.85 | 6.46 | 5.69 | 1.05 | -0.72 | -0.68 | 2.473 | 1.213 | 84.86 | 27.1 |
| 7.0 | 4.65 | 3.66 | 3.69 | -1.11 | 0.61 | -0.12 | 6.28 | 6.27 | 5.48 | 1.11 | -0.79 | -0.73 | 2.369 | 1.269 | 90.01 | 27.2 |
| 7.1 | 3.85 | 3.24 | 3.55 | -1.59 | 1.08 | 0.06 | 6.26 | 5.97 | 5.06 | 0.72 | -0.59 | -0.83 | 2.271 | 1.269 | 91.34 | 27.0 |
| 7.2 | 3.43 | 3.04 | 3.50 | -1.56 | 1.09 | 0.32 | 6.17 | 5.73 | 5.06 | 0.19 | 0.00 | -0.76 | 2.223 | 1.272 | 92.80 | 26.8 |
| 7.3 | 2.80 | 2.89 | 3.27 | -1.43 | 0.73 | 0.49 | 6.04 | 5.53 | 5.07 | -0.12 | 0.21 | -0.53 | 2.155 | 1.287 | 95.23 | 26.6 |
| 7.4 | 2.50 | 2.92 | 3.05 | -1.24 | 0.62 | 0.36 | 5.67 | 5.60 | 5.09 | -0.44 | 0.08 | -0.32 | 2.117 | 1.288 | 96.60 | 26.1 |
| 7.5 | 2.22 | 2.38 | 2.63 | -0.81 | 0.69 | 0.29 | 5.52 | 5.83 | 4.95 | -0.46 | 0.20 | -0.41 | 2.043 | 1.329 | 101.01 | 26.2 |
| 7.6 | 1.95 | 1.94 | 2.53 | -0.83 | 0.56 | 0.37 | 5.13 | 5.37 | 4.54 | -0.26 | 0.31 | -0.43 | 1.949 | 1.287 | 99.15 | 25.1 |
| 7.7 | 2.02 | 1.90 | 2.69 | -0.85 | 0.44 | 0.46 | 4.91 | 5.11 | 4.39 | -0.37 | 0.33 | -0.38 | 1.935 | 1.241 | 96.84 | 24.3 |
| 7.8 | 1.91 | 1.91 | 2.88 | -0.89 | 0.38 | 0.46 | 4.88 | 4.94 | 4.43 | -0.36 | 0.30 | -0.32 | 1.934 | 1.228 | 97.06 | 24.1 |
| 7.9 | 1.89 | 1.90 | 2.92 | -1.00 | 0.32 | 0.59 | 4.81 | 5.04 | 4.87 | -0.60 | 0.32 | -0.33 | 1.953 | 1.256 | 100.57 | 24.8 |
| 8.0 | 1.70 | 1.55 | 2.36 | -0.83 | 0.31 | 0.71 | 4.97 | 5.13 | 5.14 | -0.91 | 0.22 | -0.12 | 1.909 | 1.330 | 107.88 | 25.9 |
| 8.1 | 1.24 | 1.25 | 2.08 | -0.53 | 0.46 | 0.65 | 4.95 | 4.94 | 4.91 | -1.06 | 0.28 | 0.08 | 1.829 | 1.349 | 110.76 | 26.0 |
| 8.2 | 0.89 | 0.96 | 1.95 | -0.22 | 0.41 | 0.57 | 4.53 | 4.79 | 5.04 | -1.04 | 0.51 | 0.21 | 1.763 | 1.358 | 112.84 | 25.9 |
| 8.3 | 0.89 | 0.72 | 1.44 | 0.02 | 0.21 | 0.47 | 4.34 | 4.43 | 5.21 | -0.96 | 0.60 | 0.34 | 1.700 | 1.369 | 115.19 | 25.7 |
| 8.4 | 0.57 | 0.73 | 0.68 | 0.22 | 0.00 | 0.25 | 4.15 | 4.14 | 4.83 | -0.73 | 0.58 | 0.40 | 1.594 | 1.372 | 116.77 | 25.7 |
| 8.5 | 0.43 | 0.64 | 0.57 | 0.15 | -0.12 | 0.16 | 3.73 | 4.01 | 4.05 | -0.55 | 0.41 | 0.33 | 1.502 | 1.308 | 112.68 | 24.5 |
| 8.6 | 0.41 | 0.53 | 0.84 | 0.16 | -0.08 | 0.08 | 3.33 | 3.72 | 3.70 | -0.56 | 0.30 | 0.33 | 1.455 | 1.233 | 107.49 | 22.7 |
| 8.7 | 0.57 | 0.54 | 0.95 | 0.27 | -0.04 | -0.04 | 2.96 | 3.45 | 3.76 | -0.48 | 0.30 | 0.34 | 1.440 | 1.177 | 103.81 | 21.4 |
| 8.8 | 0.82 | 0.58 | 0.66 | 0.28 | -0.06 | -0.20 | 2.76 | 3.20 | 3.65 | -0.32 | 0.35 | 0.20 | 1.408 | 1.138 | 101.47 | 20.5 |
| 8.9 | 1.03 | 0.77 | 0.66 | 0.20 | -0.21 | -0.16 | 2.72 | 2.97 | 3.23 | -0.26 | 0.34 | 0.02 | 1.398 | 1.064 | 95.99 | 18.8 |
| 9.0 | 1.12 | 0.91 | 0.84 | 0.20 | -0.25 | -0.06 | 2.75 | 2.96 | 3.04 | -0.26 | 0.16 | -0.01 | 1.418 | 1.028 | 93.74 | 17.9 |
| 9.1 | 1.16 | 0.95 | 0.97 | 0.18 | -0.15 | -0.05 | 2.76 | 2.91 | 2.99 | -0.21 | 0.10 | 0.01 | 1.430 | 1.010 | 93.14 | 17.4 |
| 9.2 | 1.06 | 1.00 | 0.99 | 0.19 | -0.14 | -0.05 | 2.75 | 2.89 | 3.00 | -0.22 | 0.14 | 0.01 | 1.427 | 1.009 | 94.13 | 17.4 |
| 9.3 | 1.01 | 0.94 | 0.90 | 0.21 | -0.22 | -0.09 | 2.55 | 2.84 | 2.92 | -0.14 | 0.11 | 0.01 | 1.393 | 0.995 | 93.82 | 17.1 |
| 9.4 | 1.12 | 0.98 | 0.89 | 0.15 | -0.18 | -0.12 | 2.39 | 2.71 | 2.76 | -0.12 | -0.02 | -0.08 | 1.377 | 0.950 | 90.51 | 16.0 |
| 9.5 | 1.22 | 1.02 | 0.94 | 0.16 | -0.07 | -0.03 | 2.27 | 2.64 | 2.61 | -0.14 | -0.02 | -0.12 | 1.375 | 0.912 | 87.77 | 15.1 |
| 9.6 | 1.36 | 1.05 | 1.00 | 0.19 | -0.07 | -0.03 | 2.18 | 2.54 | 2.49 | -0.11 | 0.05 | -0.11 | 1.378 | 0.872 | 84.81 | 14.2 |
| 9.7 | 1.56 | 1.14 | 1.09 | 0.19 | -0.11 | 0.04 | 2.11 | 2.42 | 2.36 | -0.04 | 0.02 | -0.14 | 1.394 | 0.824 | 81.03 | 13.2 |
| 9.8 | 1.73 | 1.31 | 1.26 | 0.15 | -0.08 | 0.06 | 2.13 | 2.40 | 2.27 | -0.01 | 0.00 | -0.07 | 1.435 | 0.790 | 78.49 | 12.6 |
| 9.9 | 1.97 | 1.40 | 1.44 | 0.10 | -0.10 | 0.01 | 2.18 | 2.48 | 2.30 | 0.00 | 0.00 | -0.06 | 1.487 | 0.780 | 78.24 | 12.6 |
| 10.0 | 2.15 | 1.37 | 1.51 | 0.10 | -0.09 | 0.03 | 2.46 | 2.53 | 2.36 | -0.04 | -0.06 | -0.12 | 1.524 | 0.804 | 81.49 | 13.3 |
| 10.1 | 2.08 | 1.37 | 1.58 | 0.13 | -0.03 | 0.11 | 2.69 | 2.46 | 2.41 | -0.03 | -0.06 | -0.07 | 1.534 | 0.822 | 84.12 | 13.7 |
| 10.2 | 2.02 | 1.46 | 1.61 | 0.16 | -0.01 | 0.07 | 2.79 | 2.42 | 2.47 | 0.03 | -0.07 | 0.01 | 1.544 | 0.830 | 85.78 | 13.8 |
| 10.3 | 1.98 | 1.56 | 1.63 | 0.15 | 0.03 | 0.00 | 2.90 | 2.47 | 2.51 | 0.14 | -0.05 | -0.01 | 1.560 | 0.842 | 87.87 | 14.1 |
| 10.4 | 1.93 | 1.60 | 1.69 | 0.01 | 0.00 | 0.01 | 2.99 | 2.53 | 2.52 | 0.24 | -0.02 | -0.10 | 1.571 | 0.854 | 89.99 | 14.3 |
| 10.5 | 1.86 | 1.64 | 1.72 | -0.14 | 0.00 | 0.11 | 3.14 | 2.61 | 2.67 | 0.18 | -0.09 | -0.07 | 1.588 | 0.884 | 94.08 | 15.1 |
| 10.6 | 1.69 | 1.61 | 1.67 | -0.20 | 0.12 | 0.09 | 3.23 | 2.68 | 2.69 | 0.08 | -0.09 | -0.01 | 1.577 | 0.910 | 97.79 | 15.5 |
| 10.7 | 1.55 | 1.61 | 1.76 | -0.22 | 0.16 | 0.09 | 3.22 | 2.68 | 2.77 | 0.01 | 0.02 | 0.01 | 1.576 | 0.917 | 99.46 | 15.7 |
| 10.8 | 1.52 | 1.71 | 1.74 | -0.23 | 0.09 | 0.07 | 3.26 | 2.81 | 3.02 | -0.07 | 0.08 | 0.08 | 1.598 | 0.948 | 103.73 | 16.4 |
| 10.9 | 1.36 | 1.56 | 1.48 | -0.23 | 0.05 | -0.04 | 3.38 | 3.00 | 3.19 | -0.13 | 0.05 | 0.10 | 1.577 | 1.012 | 111.79 | 17.7 |
| 11.0 | 1.11 | 1.41 | 1.20 | -0.20 | 0.09 | -0.08 | 3.31 | 2.97 | 3.10 | -0.22 | 0.05 | 0.01 | 1.518 | 1.031 | 114.90 | 18.0 |
| 11.1 | 1.07 | 1.34 | 1.15 | -0.13 | 0.05 | -0.03 | 3.22 | 2.97 | 2.92 | -0.28 | 0.14 | -0.01 | 1.491 | 1.019 | 114.60 | 17.6 |
| 11.2 | 0.93 | 1.29 | 1.18 | -0.06 | -0.05 | -0.06 | 3.27 | 2.93 | 2.91 | -0.31 | 0.07 | 0.03 | 1.479 | 1.026 | 116.46 | 17.8 |
| 11.3 | 0.71 | 1.27 | 1.10 | 0.04 | 0.03 | -0.11 | 3.12 | 2.94 | 2.91 | -0.33 | -0.03 | 0.00 | 1.448 | 1.034 | 118.37 | 18.0 |
| 11.4 | 0.74 | 1.24 | 1.08 | 0.16 | 0.13 | -0.12 | 2.94 | 2.96 | 2.89 | -0.26 | 0.04 | -0.04 | 1.436 | 1.021 | 117.97 | 17.7 |
| 11.5 | 0.68 | 1.17 | 0.97 | 0.15 | 0.09 | -0.11 | 2.91 | 2.99 | 2.89 | -0.12 | 0.14 | -0.07 | 1.416 | 1.033 | 120.46 | 18.1 |
| 11.6 | 0.70 | 1.12 | 0.98 | 0.03 | 0.03 | -0.12 | 2.74 | 3.01 | 2.80 | -0.08 | 0.13 | -0.07 | 1.402 | 1.016 | 119.50 | 17.6 |
| 11.7 | 0.80 | 1.04 | 0.91 | -0.01 | 0.02 | -0.15 | 2.78 | 3.04 | 2.90 | -0.20 | 0.14 | -0.12 | 1.408 | 1.032 | 122.35 | 17.9 |
| 11.8 | 0.72 | 0.92 | 0.73 | 0.11 | 0.00 | -0.13 | 2.90 | 3.07 | 2.76 | -0.25 | 0.13 | -0.19 | 1.378 | 1.055 | 126.12 | 18.5 |
| 11.9 | 0.54 | 0.76 | 0.81 | 0.17 | 0.01 | -0.08 | 2.83 | 2.99 | 2.60 | -0.16 | 0.14 | -0.23 | 1.340 | 1.047 | 126.25 | 18.4 |
| 12.0 | 0.51 | 0.72 | 0.93 | 0.15 | -0.05 | -0.01 | 2.72 | 2.85 | 2.64 | -0.10 | 0.18 | -0.25 | 1.332 | 1.028 | 124.98 | 17.9 |
| 12.1 | 0.46 | 0.75 | 0.87 | 0.09 | -0.07 | 0.04 | 2.68 | 2.79 | 2.79 | -0.08 | 0.11 | -0.21 | 1.329 | 1.036 | 127.06 | 18.2 |
| 12.2 | 0.40 | 0.77 | 0.71 | 0.09 | -0.04 | 0.03 | 2.62 | 2.80 | 2.79 | -0.15 | 0.15 | -0.18 | 1.310 | 1.045 | 129.16 | 18.5 |
| 12.3 | 0.35 | 0.73 | 0.59 | 0.15 | -0.15 | 0.04 | 2.52 | 2.84 | 2.73 | -0.15 | 0.16 | -0.21 | 1.287 | 1.047 | 130.56 | 18.6 |
| 12.4 | 0.34 | 0.63 | 0.53 | 0.15 | -0.15 | 0.12 | 2.49 | 2.89 | 2.61 | -0.12 | 0.04 | -0.20 | 1.267 | 1.050 | 132.00 | 18.8 |
| 12.5 | 0.24 | 0.48 | 0.57 | 0.18 | -0.09 | 0.16 | 2.39 | 2.79 | 2.55 | -0.14 | 0.07 | -0.12 | 1.234 | 1.044 | 132.25 | 18.9 |
| 12.6 | 0.26 | 0.51 | 0.56 | 0.23 | -0.15 | 0.11 | 2.25 | 2.73 | 2.58 | -0.09 | 0.08 | -0.03 | 1.225 | 1.028 | 131.30 | 18.5 |
| 12.7 | 0.27 | 0.42 | 0.45 | 0.22 | -0.16 | 0.02 | 2.19 | 2.75 | 2.62 | -0.05 | -0.01 | -0.03 | 1.211 | 1.041 | 134.04 | 19.0 |
| 12.8 | 0.26 | 0.32 | 0.30 | 0.22 | -0.07 | -0.01 | 2.09 | 2.67 | 2.53 | -0.04 | -0.04 | -0.05 | 1.171 | 1.037 | 134.54 | 19.1 |
| 12.9 | 0.32 | 0.28 | 0.25 | 0.23 | -0.03 | -0.06 | 2.01 | 2.55 | 2.39 | 0.01 | 0.05 | -0.06 | 1.144 | 1.012 | 132.35 | 18.6 |
| 13.0 | 0.37 | 0.32 | 0.25 | 0.17 | -0.12 | -0.12 | 1.98 | 2.49 | 2.31 | 0.03 | 0.07 | -0.13 | 1.139 | 0.992 | 130.68 | 18.1 |
| 13.1 | 0.37 | 0.25 | 0.21 | 0.17 | -0.12 | -0.09 | 1.94 | 2.52 | 2.21 | -0.02 | 0.04 | -0.24 | 1.122 | 0.990 | 131.49 | 18.2 |
| 13.2 | 0.42 | 0.19 | 0.25 | 0.25 | -0.16 | 0.00 | 1.85 | 2.38 | 2.12 | 0.00 | 0.02 | -0.27 | 1.101 | 0.961 | 128.61 | 17.5 |
| 13.3 | 0.57 | 0.27 | 0.26 | 0.24 | -0.16 | 0.02 | 1.87 | 2.33 | 2.09 | 0.07 | -0.05 | -0.24 | 1.117 | 0.939 | 126.58 | 16.7 |
| 13.4 | 0.56 | 0.21 | 0.24 | 0.24 | -0.10 | 0.02 | 2.03 | 2.39 | 2.04 | 0.11 | -0.06 | -0.30 | 1.121 | 0.960 | 130.40 | 17.3 |
| 13.5 | 0.41 | 0.11 | 0.22 | 0.20 | -0.10 | 0.10 | 2.07 | 2.31 | 1.96 | 0.18 | -0.04 | -0.33 | 1.089 | 0.970 | 132.69 | 17.8 |
| 13.6 | 0.30 | 0.07 | 0.24 | 0.14 | -0.11 | 0.18 | 1.95 | 2.24 | 1.88 | 0.18 | -0.06 | -0.31 | 1.057 | 0.956 | 131.74 | 17.7 |
| 13.7 | 0.33 | 0.03 | 0.27 | 0.11 | -0.10 | 0.22 | 1.85 | 2.13 | 1.83 | 0.18 | -0.08 | -0.26 | 1.039 | 0.931 | 129.31 | 17.2 |
| 13.8 | 0.33 | 0.05 | 0.27 | 0.09 | -0.09 | 0.24 | 1.83 | 2.04 | 1.77 | 0.17 | -0.08 | -0.21 | 1.027 | 0.916 | 128.08 | 16.9 |
| 13.9 | 0.29 | 0.05 | 0.35 | 0.07 | -0.08 | 0.23 | 1.76 | 1.97 | 1.68 | 0.17 | -0.11 | -0.17 | 1.013 | 0.891 | 125.58 | 16.4 |
| 14.0 | 0.31 | 0.10 | 0.42 | 0.07 | -0.04 | 0.22 | 1.67 | 1.89 | 1.72 | 0.17 | -0.12 | -0.16 | 1.015 | 0.868 | 123.16 | 15.7 |
| 14.1 | 0.35 | 0.15 | 0.39 | 0.05 | -0.03 | 0.23 | 1.62 | 1.90 | 1.76 | 0.19 | -0.10 | -0.15 | 1.021 | 0.863 | 123.27 | 15.5 |
| 14.2 | 0.39 | 0.10 | 0.34 | -0.01 | -0.02 | 0.26 | 1.60 | 1.90 | 1.74 | 0.18 | -0.10 | -0.15 | 1.011 | 0.864 | 124.37 | 15.6 |
| 14.3 | 0.38 | 0.07 | 0.30 | -0.02 | -0.02 | 0.30 | 1.58 | 1.84 | 1.64 | 0.13 | -0.09 | -0.10 | 0.989 | 0.852 | 123.55 | 15.6 |
| 14.4 | 0.41 | 0.05 | 0.37 | 0.00 | -0.01 | 0.26 | 1.53 | 1.78 | 1.58 | 0.14 | -0.11 | -0.04 | 0.983 | 0.830 | 121.16 | 15.1 |
| 14.5 | 0.43 | 0.04 | 0.38 | -0.01 | 0.03 | 0.23 | 1.52 | 1.69 | 1.57 | 0.14 | -0.10 | -0.05 | 0.975 | 0.818 | 120.19 | 14.8 |
| 14.6 | 0.40 | 0.08 | 0.40 | -0.02 | 0.04 | 0.25 | 1.48 | 1.61 | 1.55 | 0.13 | -0.07 | -0.06 | 0.967 | 0.800 | 118.35 | 14.4 |
| 15.0 | 0.58 | 0.19 | 0.44 | -0.07 | 0.02 | 0.18 | 1.48 | 1.45 | 1.44 | 0.13 | -0.09 | 0.03 | 0.978 | 0.743 | 112.99 | 12.6 |
| 15.5 | 0.59 | 0.26 | 0.53 | -0.11 | 0.06 | 0.23 | 1.37 | 1.32 | 1.36 | 0.07 | -0.05 | 0.03 | 0.972 | 0.695 | 109.15 | 11.5 |
| 16.0 | 0.65 | 0.37 | 0.57 | -0.15 | 0.05 | 0.14 | 1.28 | 1.25 | 1.37 | 0.05 | -0.03 | 0.13 | 0.982 | 0.661 | 107.18 | 10.4 |
| 16.5 | 0.70 | 0.52 | 0.61 | -0.17 | 0.10 | 0.08 | 1.24 | 1.16 | 1.20 | -0.03 | 0.02 | 0.05 | 0.988 | 0.606 | 101.40 | 8.9 |
| 17.0 | 0.71 | 0.52 | 0.73 | -0.08 | 0.08 | 0.06 | 1.26 | 1.15 | 1.19 | -0.11 | 0.05 | 0.04 | 1.004 | 0.598 | 103.08 | 8.4 |
| 17.5 | 0.95 | 0.68 | 0.97 | -0.06 | 0.00 | 0.15 | 1.33 | 1.10 | 1.15 | -0.12 | 0.05 | 0.07 | 1.082 | 0.551 | 97.77 | 6.9 |
| 18.0 | 0.75 | 0.74 | 0.81 | 0.03 | 0.00 | 0.06 | 1.30 | 1.14 | 1.48 | -0.14 | 0.05 | 0.14 | 1.069 | 0.612 | 111.60 | 8.1 |
| 18.5 | 0.82 | 0.74 | 0.72 | 0.03 | -0.05 | 0.01 | 1.29 | 1.23 | 1.32 | -0.11 | 0.05 | 0.08 | 1.060 | 0.604 | 113.26 | 8.0 |
| 19.0 | 0.87 | 0.76 | 0.84 | 0.13 | -0.02 | -0.01 | 1.36 | 1.21 | 1.37 | -0.09 | -0.05 | 0.06 | 1.089 | 0.603 | 116.11 | 7.9 |
| 19.5 | 0.74 | 0.76 | 0.69 | 0.10 | 0.05 | 0.09 | 1.29 | 1.26 | 1.47 | -0.04 | -0.02 | 0.10 | 1.061 | 0.631 | 124.72 | 8.7 |
| 20.0 | 0.86 | 0.79 | 0.74 | 0.12 | -0.05 | 0.02 | 1.31 | 1.27 | 1.29 | -0.05 | 0.07 | 0.08 | 1.075 | 0.600 | 121.62 | 7.9 |
| 20.5 | 0.82 | 0.73 | 0.70 | 0.13 | -0.05 | 0.02 | 1.40 | 1.46 | 1.37 | 0.08 | 0.01 | 0.09 | 1.083 | 0.650 | 135.15 | 9.1 |
| 21.0 | 0.81 | 0.65 | 0.72 | 0.05 | 0.00 | -0.04 | 1.82 | 1.43 | 1.44 | 0.07 | -0.04 | 0.03 | 1.106 | 0.705 | 150.13 | 10.3 |
| 21.5 | 0.37 | 0.58 | 0.55 | 0.12 | -0.01 | -0.03 | 1.53 | 1.44 | 1.43 | 0.02 | 0.03 | 0.07 | 1.011 | 0.724 | 157.84 | 11.6 |
| 22.0 | 0.36 | 0.47 | 0.54 | 0.02 | -0.11 | -0.06 | 1.50 | 1.57 | 1.54 | 0.18 | 0.00 | 0.02 | 1.014 | 0.756 | 168.61 | 12.4 |
| 22.5 | 0.33 | 0.22 | 0.29 | -0.10 | -0.01 | -0.01 | 1.49 | 1.40 | 1.48 | 0.06 | -0.07 | 0.02 | 0.939 | 0.775 | 176.78 | 13.9 |
| 23.0 | 0.18 | 0.19 | 0.27 | -0.14 | 0.00 | 0.01 | 1.34 | 1.29 | 1.29 | 0.00 | -0.04 | 0.02 | 0.876 | 0.746 | 173.98 | 14.2 |
| 23.5 | 0.18 | 0.18 | 0.18 | -0.03 | 0.01 | 0.00 | 1.42 | 1.37 | 1.51 | -0.02 | -0.03 | 0.08 | 0.902 | 0.795 | 189.30 | 15.1 |
| 24.0 | -0.17 | 0.06 | -0.08 | -0.06 | 0.07 | -0.06 | 1.46 | 1.40 | 1.45 | -0.07 | -0.02 | 0.01 | 0.829 | 0.865 | 210.53 | 19.1 |

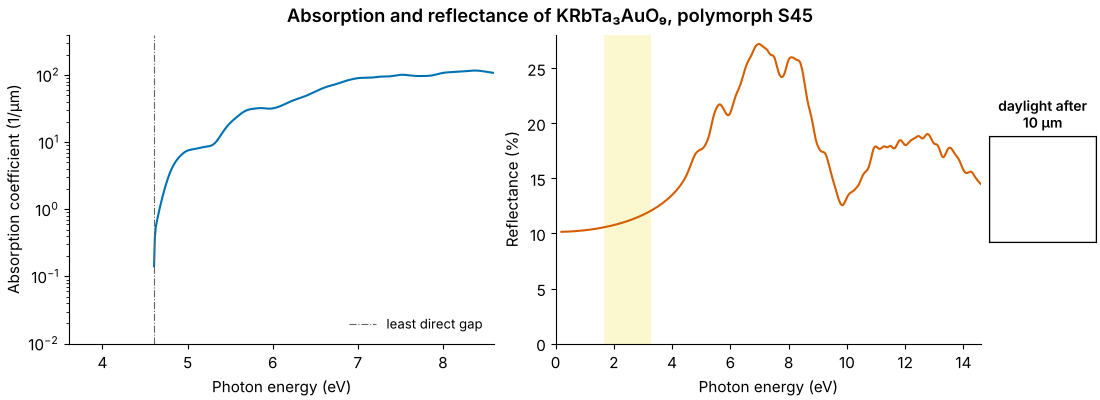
The absorption coefficient of the mean permittivity (left), and the reflectance face on as a mean over polarisations, smoothed by 0.05 eV (middle), moved up by 0.96 eV to HSE06's gap. Yellow marks the visible range. The square is the colour of daylight after 10 µm of the crystal, with no loss to reflection.

Daylight that has passed 10 µm of the crystal has the CIELAB coordinates L* 100, a* 0, b* 0, which is colourless. With no shift it has L* 100, a* 0, b* 0, which is colourless. Daylight and the eye are the CIE's standards, D65 and the observer of 1931.

These are the most prominent peaks of the mean ε₂ between bands below 15 eV, after smoothing by 0.1 eV. The shares are those of the transitions within 0.25 eV of each, by the shells on which they start and end.

| Energy (eV) | ε₂ | Largest shares |
| --- | --- | --- |
| 6.96 | 5.93 | O p → Ta d 46%, Au d → Ta d 17% and O p → O p 11% |
| 10.94 | 3.12 | O p → Ta d 32% and O p → O p 11% |

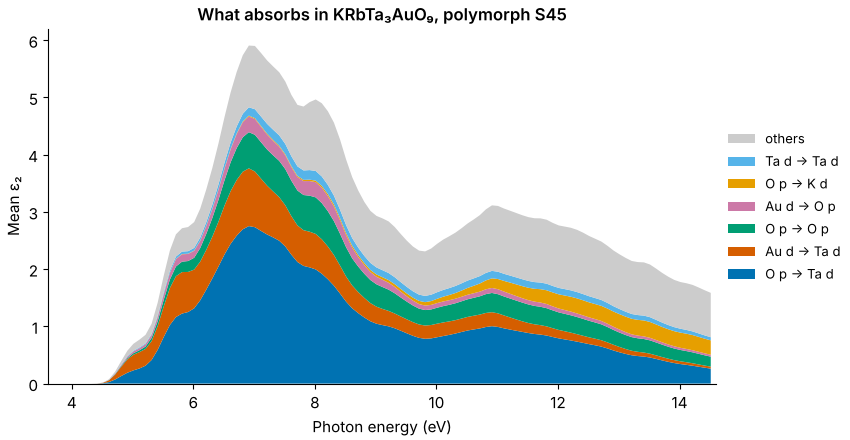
The mean ε₂, moved up by 0.96 eV to HSE06's gap, smoothed by 0.1 eV and split by the shells on which its transitions start and end. The shares are those at the coarser mesh's points, by the states' weights in the atoms' spheres.

#### Energy loss and films

A fast electron loses energy in proportion to −Im(1/ε), which peaks at a plasmon, where ε₁ passes through zero. A peak at which ε₁ stays far from zero comes from transitions between bands, and the main plasmon can lie above the range shown. Local fields, which are left out, move such peaks, and transitions above 30 eV count here only by their static part. The curve is highest near the end of its range, and isn't reliable there, since local fields can damp such a rise strongly and the calculated bands are running out.

A free-standing film of thickness d passes the share |(1 − r²) e^(iδ) / (1 − r² e^(2iδ))|² of the light, with r = (√ε − 1)/(√ε + 1) and δ = 2π √ε d/λ. The table gives it in %, for the mean permittivity.

| Wavelength (nm) | 50 nm | 200 nm | 1000 nm |
| --- | --- | --- | --- |
| 193 | 4.7 | 0.0 | 0.0 |
| 248 | 60.6 | 16.4 | 0.0 |
| 355 | 62.5 | 65.7 | 77.9 |
| 405 | 62.3 | 99.8 | 94.6 |
| 486 | 65.5 | 69.0 | 77.0 |
| 589 | 70.7 | 70.1 | 76.5 |
| 656 | 73.9 | 84.1 | 99.9 |
| 1064 | 86.8 | 77.8 | 71.9 |
| 1550 | 93.0 | 66.3 | 66.3 |
| 2500 | 97.1 | 74.3 | 67.0 |

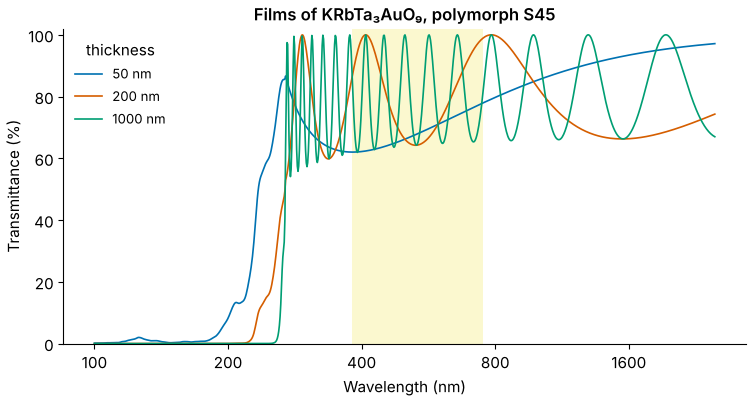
The transmittance of free-standing films of fine grains, with their interference fringes, moved up by 0.96 eV to HSE06's gap. Yellow marks the visible range.

#### Refractive index

Under the gap the principal indices are the roots of the tensor's eigenvalues, and the birefringence is the greatest less the least. The lattice's part, which lowers the index in the infrared, is left out.

| Wavelength (nm) | Least | Middle | Greatest | Mean | Birefringence |
| --- | --- | --- | --- | --- | --- |
| 355 | 2.045 | 2.059 | 2.161 | 2.089 | 0.117 |
| 405 | 2.005 | 2.019 | 2.110 | 2.045 | 0.105 |
| 486 | 1.970 | 1.984 | 2.066 | 2.006 | 0.096 |
| 589 | 1.947 | 1.960 | 2.037 | 1.981 | 0.090 |
| 656 | 1.938 | 1.951 | 2.026 | 1.972 | 0.088 |
| 1064 | 1.916 | 1.929 | 2.000 | 1.948 | 0.083 |
| 1550 | 1.909 | 1.923 | 1.991 | 1.941 | 0.082 |
| 2500 | 1.906 | 1.919 | 1.987 | 1.937 | 0.081 |
| 5000 | 1.904 | 1.917 | 1.985 | 1.935 | 0.081 |

The Abbe number is (n₅₈₉ − 1)/(n₄₈₆ − n₆₅₆) = 0.9815/0.03452 = 28. Infrared phonons and excitons, which are missing, would both lower it.

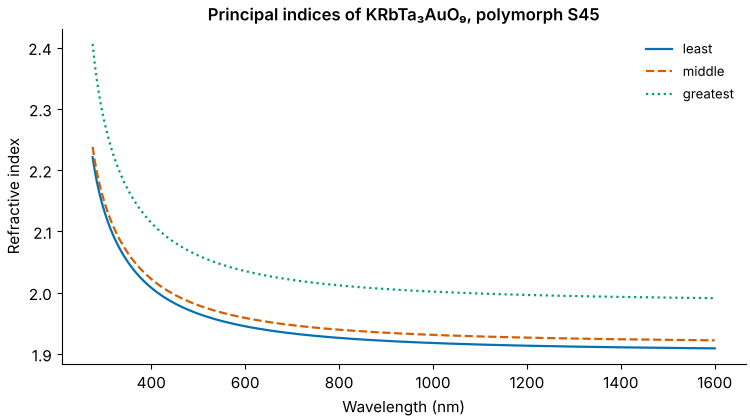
The three principal refractive indices where the crystal doesn't absorb by direct transitions, moved up by 0.96 eV to HSE06's gap. The lattice's part is left out.

Up to 3.45 eV the mean permittivity fits Sellmeier's form n² = 2.0435 + 1.7017 λ²/(λ² − 0.03358), with λ in µm, and misses by 2.7e-04 as a root mean square. From it come the group index, n − λ dn/dλ, and the dispersion of the group velocity, λ³/(2πc²) d²n/dλ². The lattice's part, which turns the dispersion negative in the infrared, is left out.

| Wavelength (nm) | Index | Group index | Dispersion (fs²/mm) |
| --- | --- | --- | --- |
| 405 | 2.045 | 2.315 | 753 |
| 486 | 2.007 | 2.171 | 505 |
| 589 | 1.982 | 2.084 | 359 |
| 656 | 1.972 | 2.051 | 303 |
| 1064 | 1.949 | 1.976 | 161 |
| 1550 | 1.941 | 1.954 | 105 |
| 2500 | 1.938 | 1.942 | 64 |

#### Excitons

The gap is indirect, so this is the exciton between the two band edges, and not the one that light makes directly. The band structure's run gave the edges' curvatures along x, y and z, as inverse masses in units of the free electron's: 0.058, 0.383, 0.220 for holes and 0.357, -0.063, 0.157 for electrons. Their means are 0.220 and 0.150, so the reduced mass is μ = 1/(0.220 + 0.150) = 2.698. With the electronic permittivity ε = 3.74, the hydrogen model binds an exciton by 13.606 eV × μ/ε² = 2617 meV, at a radius of 0.529 Å × ε/μ = 0.7 Å. That radius is under 8 Å, the least at which the model is trusted here, so the number only says that the exciton is tightly bound.

#### Error bars

Each value was found again from the coarser mesh's spectrum, and with the gap raised by its own error bar. Its error bar is the root of the sum of the two changes' squares. That covers the sampling of the Brillouin zone alone. The last column has each value with r²SCAN+rVV10's own gap, and so shows how much it hangs on the functional. Neither covers excitons, local fields or the lattice's motion.

|  | Finer mesh | Coarser mesh | Gap raised by its error bar | ± | With no shift |
| --- | --- | --- | --- | --- | --- |
| Mean electronic permittivity after the shift | 3.745 | 3.748 | 3.741 | 0.005 | 4.072 |
| Least principal permittivity | 3.624 | 3.629 | 3.620 | 0.006 | 3.928 |
| Greatest principal permittivity | 3.938 | 3.941 | 3.933 | 0.006 | 4.305 |
| Mean index at 589 nm | 1.9815 | 1.9823 | 1.9802 | 0.0015 | 2.0897 |
| Birefringence at 589 nm without local fields | 0.0904 | 0.0899 | 0.0902 | 0.0006 | 0.1099 |
| Abbe number | 28.4 | 28.4 | 28.6 | 0.1 | 19.1 |
| Energy at which absorption first reaches 1 per µm (eV) | 4.669 | 4.677 | 4.682 | 0.015 | 3.725 |
| Absorption 0.5 eV above the least direct gap (1/µm) | 8.03 | 8.65 | 8.05 | 0.62 | 6.45 |
| Absorption 1 eV above the least direct gap (1/µm) | 25.35 | 25.24 | 25.41 | 0.13 | 20.82 |
| Reflectance at 589 nm (%) | 10.84 | 10.85 | 10.82 | 0.02 | 12.44 |

The error bar of HSE06's gaps is the 0.0133 eV between its two meshes, and covers the mesh alone.

#### Limits

The shift rests on HSE06. Another hybrid can give another gap, which the error bars don't cover.

The exciton's radius is too small for the hydrogen model, so its binding is only a rough size.

Local fields differ between the axes, so they can change the birefringence by far more than its error bar here. A self-consistent response to a field includes them, and this spectrum doesn't.

Gaussians at a few k-points give the absorption just above the edge as separate bumps, and what they spill under the least direct gap is cut from ε₂ but kept in ε₁. So the onset and any thin film's efficiency are rough.

```

mean index at 589 nm: 2.021, not 1.981 (2% more)
local fields are still left out, and the other values, tables and pictures keep the first bands
wall time: 1457 s on 16 CPU cores (AMD EPYC)
```

Further known sources of error: the limited number of empty bands.

## Carrier masses of KRbTa3AuO9 (S45)

The bands are VASP's, in r²SCAN, with a Hubbard U where the polymorph has one.

The values are those of state S45, which stands for the polymorph.

### The bands

The cell, in Å, is the one relaxed in r²SCAN+rVV10, with 60 atoms. Tensors below are in its Cartesian frame, directions in square brackets are the nearest short multiples of its vectors, within 8°, and k-points are fractions of its reciprocal vectors.

```
    9.6390     0.0142    -0.0095
   -4.5727     8.7053    -0.0012
   -0.2641    -2.3776    11.2000
```

The density was found in r²SCAN without spin–orbit coupling, in VASP, with plane waves to 500 eV on a 3×3×3 mesh. rVV10, which serves the forces, is left out. The last run stopped on the change in energy, with the density's residual still at 0.026.

VASP printed these iterations, with the energy, its change and the residuals:

```
       N       E                     dE             d eps       ncg     rms          rms(c)
DAV:   1    -0.128708802458E+04   -0.12871E+04   -0.25857E+01 14160   0.195E+01    0.160E+02
DAV:   2    -0.128553675254E+04    0.15513E+01   -0.54689E+00 15552   0.123E+01    0.870E+01
DAV:   3    -0.128561543784E+04   -0.78685E-01   -0.16506E+00 16088   0.453E+00    0.140E+01
DAV:   4    -0.128557085233E+04    0.44586E-01   -0.27508E-01 16688   0.252E+00    0.951E+00
DAV:   5    -0.128557416678E+04   -0.33144E-02   -0.43600E-02 17208   0.937E-01    0.851E+00
DAV:   6    -0.128556877011E+04    0.53967E-02   -0.81149E-02 16056   0.115E+00    0.436E+00
DAV:   7    -0.128556653693E+04    0.22332E-02   -0.18283E-02 16862   0.543E-01    0.180E+00
DAV:   8    -0.128556669458E+04   -0.15765E-03   -0.34003E-03 15904   0.216E-01    0.115E+00
DAV:   9    -0.128556673440E+04   -0.39819E-04   -0.49010E-04  8524   0.119E-01    0.488E-01
DAV:  10    -0.128556674496E+04   -0.10563E-04   -0.37931E-04  7336   0.114E-01    0.662E-01
DAV:  11    -0.128556672863E+04    0.16330E-04   -0.17105E-04  7056   0.862E-02    0.265E-01
DAV:  12    -0.128556672286E+04    0.57783E-05   -0.80596E-05  6832   0.654E-02
   1 F= -.12855667E+04 E0= -.12855667E+04  d E =-.363535E-39
```

Transport needs the bands' slopes within a few kT of each edge, which a uniform mesh smooths over where a valley is narrow. So the levels were found on a 6×6×4 mesh. No band bends sharply enough near an edge to need a finer spacing there. The mesh has 76 distinct k-points. 29 valence and 15 conduction bands come within 1.2 eV of the edges, and BoltzTraP2 fitted each by a Fourier series that reaches 94 Å in real space. The density, the levels and the fit took 13925 s on 16 CPUs (AMD EPYC).

These are the levels in eV that VASP returned at those k-points, beginning with the nearest to either edge. V1 is the highest valence level and C1 the lowest conduction level.

| k | V3 | V2 | V1 | C1 | C2 | C3 |
| --- | --- | --- | --- | --- | --- | --- |
| (0.333, 0.333, 0.5) | 2.7064 | 2.7521 | 2.7926 | 6.5065 | 6.6154 | 6.6600 |
| (0.5, 0.167, 0.5) | 2.7309 | 2.7534 | 2.7926 | 6.4981 | 6.6266 | 6.6731 |
| (0, 0, 0.5) | 2.7018 | 2.7476 | 2.7912 | 6.4382 | 6.5800 | 6.6141 |
| (0.167, 0, 0.5) | 2.7211 | 2.7557 | 2.7906 | 6.4536 | 6.6002 | 6.6215 |
| (0, 0.5, 0.5) | 2.6934 | 2.7578 | 2.7897 | 6.4934 | 6.5487 | 6.6064 |
| (0.167, 0.333, 0.5) | 2.7102 | 2.7581 | 2.7888 | 6.4884 | 6.5849 | 6.6192 |
| (0, 0.167, 0.25) | 2.7482 | 2.7557 | 2.7664 | 6.4302 | 6.5793 | 6.6153 |
| (0.333, −0.167, 0.5) | 2.7292 | 2.7600 | 2.7874 | 6.4831 | 6.6199 | 6.6557 |
| (0.167, 0.5, 0.5) | 2.7030 | 2.7560 | 2.7871 | 6.4982 | 6.5630 | 6.6256 |
| (0.167, 0.5, −0.25) | 2.7104 | 2.7522 | 2.7866 | 6.4853 | 6.5764 | 6.6347 |
| (0.333, 0, 0.5) | 2.7448 | 2.7611 | 2.7859 | 6.4795 | 6.6187 | 6.6557 |
| (0.5, 0.333, −0.25) | 2.7282 | 2.7543 | 2.7858 | 6.5241 | 6.6313 | 6.6768 |
| (0.167, 0, −0.25) | 2.7077 | 2.7431 | 2.7857 | 6.4632 | 6.5936 | 6.6019 |
| (0, 0.167, −0.25) | 2.7027 | 2.7542 | 2.7852 | 6.4889 | 6.5415 | 6.5935 |
| (0, 0, 0.25) | 2.7206 | 2.7512 | 2.7850 | 6.4522 | 6.5611 | 6.5999 |
| (0.167, −0.167, 0.25) | 2.7166 | 2.7574 | 2.7849 | 6.4964 | 6.5569 | 6.6121 |
| (0.333, 0.333, −0.25) | 2.7211 | 2.7522 | 2.7849 | 6.5173 | 6.6177 | 6.6612 |
| (0.5, 0, 0) | 2.6923 | 2.7424 | 2.7841 | 6.5194 | 6.6092 | 6.6732 |
| (0.333, −0.167, 0.25) | 2.7337 | 2.7565 | 2.7840 | 6.5089 | 6.6092 | 6.6519 |
| (0, 0.333, 0.25) | 2.7111 | 2.7584 | 2.7839 | 6.4475 | 6.5844 | 6.6165 |
| (0.333, 0.167, 0.25) | 2.7184 | 2.7692 | 2.7839 | 6.4987 | 6.6116 | 6.6604 |
| (0.167, −0.167, 0.5) | 2.7110 | 2.7543 | 2.7834 | 6.4537 | 6.5893 | 6.6281 |
| (0.167, 0.333, 0.25) | 2.6941 | 2.7684 | 2.7832 | 6.4820 | 6.5988 | 6.6277 |
| (0.333, 0.167, 0.5) | 2.7437 | 2.7579 | 2.7831 | 6.4887 | 6.6186 | 6.6591 |
| (0.333, 0.5, −0.25) | 2.7403 | 2.7433 | 2.7831 | 6.5070 | 6.6057 | 6.6581 |
| (0, 0.167, 0.5) | 2.7240 | 2.7534 | 2.7825 | 6.4433 | 6.5741 | 6.6146 |
| (0.333, 0, −0.25) | 2.7081 | 2.7421 | 2.7824 | 6.4856 | 6.6206 | 6.6486 |
| (0.167, −0.167, −0.25) | 2.7280 | 2.7463 | 2.7718 | 6.4357 | 6.6054 | 6.6108 |
| (0, 0.333, 0.5) | 2.7228 | 2.7588 | 2.7811 | 6.4678 | 6.5615 | 6.6110 |
| (0, 0.5, 0.25) | 2.7035 | 2.7616 | 2.7808 | 6.4803 | 6.5685 | 6.6159 |
| (0.167, 0.167, 0.5) | 2.7477 | 2.7562 | 2.7801 | 6.4639 | 6.5989 | 6.6180 |
| (0.5, 0.333, 0.5) | 2.7359 | 2.7589 | 2.7801 | 6.5117 | 6.6324 | 6.6719 |
| (0.5, 0.167, 0.25) | 2.6946 | 2.7560 | 2.7799 | 6.5011 | 6.6225 | 6.6744 |
| (0.333, 0.167, 0) | 2.7052 | 2.7498 | 2.7796 | 6.5167 | 6.5976 | 6.6675 |
| (0.5, 0, 0.25) | 2.7343 | 2.7563 | 2.7791 | 6.5021 | 6.6297 | 6.6624 |
| (0.167, 0.167, 0.25) | 2.7417 | 2.7658 | 2.7788 | 6.4681 | 6.5864 | 6.6334 |
| (0.5, 0.167, −0.25) | 2.7372 | 2.7578 | 2.7786 | 6.5139 | 6.6328 | 6.6663 |
| (0.167, 0, 0.25) | 2.7484 | 2.7575 | 2.7785 | 6.4754 | 6.5690 | 6.6269 |
| (0.333, 0, 0) | 2.7194 | 2.7408 | 2.7785 | 6.5106 | 6.5974 | 6.6520 |
| (0.167, 0.167, 0) | 2.7103 | 2.7551 | 2.7781 | 6.4982 | 6.5570 | 6.6318 |
| (0.167, 0.167, −0.25) | 2.7166 | 2.7474 | 2.7780 | 6.4893 | 6.5747 | 6.6163 |
| (0, 0.333, −0.25) | 2.7285 | 2.7489 | 2.7776 | 6.4962 | 6.5476 | 6.6055 |
| (0.167, −0.333, 0) | 2.7080 | 2.7559 | 2.7774 | 6.4670 | 6.6047 | 6.6050 |
| (0.333, 0.5, 0) | 2.7058 | 2.7512 | 2.7774 | 6.5103 | 6.6122 | 6.6721 |
| (0.5, 0.5, 0) | 2.7144 | 2.7392 | 2.7767 | 6.5197 | 6.6159 | 6.6974 |
| (0.333, −0.333, 0.25) | 2.7215 | 2.7586 | 2.7760 | 6.5143 | 6.6072 | 6.6528 |
| (0.167, 0.333, −0.25) | 2.7238 | 2.7523 | 2.7757 | 6.5033 | 6.5700 | 6.6322 |
| (0.167, 0.5, 0.25) | 2.7223 | 2.7563 | 2.7756 | 6.4970 | 6.5896 | 6.6189 |
| (0.167, −0.333, 0.25) | 2.7085 | 2.7596 | 2.7755 | 6.5008 | 6.5684 | 6.6124 |
| (0, 0.5, 0) | 2.7301 | 2.7512 | 2.7754 | 6.4741 | 6.5871 | 6.6165 |
| (0.167, 0.333, 0) | 2.7216 | 2.7550 | 2.7749 | 6.4965 | 6.5815 | 6.6418 |
| (0.333, 0, 0.25) | 2.7592 | 2.7618 | 2.7747 | 6.4999 | 6.6072 | 6.6561 |
| (0, 0.167, 0) | 2.7256 | 2.7581 | 2.7742 | 6.4689 | 6.5518 | 6.5909 |
| (0.167, 0.5, 0) | 2.7122 | 2.7619 | 2.7738 | 6.4878 | 6.6004 | 6.6278 |
| (0.167, −0.333, −0.25) | 2.7304 | 2.7503 | 2.7731 | 6.4440 | 6.5962 | 6.6236 |
| (0.5, 0.167, 0) | 2.7267 | 2.7383 | 2.7737 | 6.5197 | 6.6167 | 6.6718 |
| (0.333, −0.167, −0.25) | 2.7086 | 2.7448 | 2.7736 | 6.4754 | 6.6156 | 6.6566 |
| (0.333, 0.333, 0) | 2.7253 | 2.7484 | 2.7735 | 6.5207 | 6.6084 | 6.6749 |
| (0, 0.333, 0) | 2.6988 | 2.7667 | 2.7732 | 6.4674 | 6.5740 | 6.6180 |
| (0.333, −0.333, 0) | 2.7167 | 2.7432 | 2.7731 | 6.4956 | 6.6044 | 6.6509 |
| (0.167, −0.333, 0.5) | 2.7273 | 2.7546 | 2.7728 | 6.4699 | 6.5706 | 6.6305 |
| (0.333, 0.5, 0.5) | 2.7346 | 2.7577 | 2.7728 | 6.5115 | 6.6037 | 6.6564 |
| (0.333, −0.333, 0.5) | 2.7383 | 2.7583 | 2.7716 | 6.4957 | 6.6106 | 6.6563 |
| (0.333, 0.167, −0.25) | 2.7422 | 2.7429 | 2.7710 | 6.5017 | 6.6237 | 6.6517 |
| (0.333, 0.333, 0.25) | 2.7029 | 2.7671 | 2.7707 | 6.5085 | 6.6118 | 6.6722 |
| (0.5, 0.333, 0) | 2.7100 | 2.7476 | 2.7702 | 6.5220 | 6.6157 | 6.6783 |
| (0.5, 0, 0.5) | 2.7535 | 2.7693 | 2.7701 | 6.4911 | 6.6238 | 6.6719 |
| (0.5, 0.5, 0.25) | 2.7403 | 2.7483 | 2.7690 | 6.5198 | 6.6211 | 6.6858 |
| (0.167, 0, 0) | 2.7358 | 2.7531 | 2.7689 | 6.5031 | 6.5398 | 6.5992 |
| (0.167, −0.167, 0) | 2.7374 | 2.7507 | 2.7686 | 6.4722 | 6.5685 | 6.5933 |
| (0, 0, 0) | 2.7434 | 2.7602 | 2.7681 | 6.5014 | 6.5071 | 6.5687 |
| (0.333, 0.5, 0.25) | 2.7162 | 2.7542 | 2.7644 | 6.5142 | 6.6092 | 6.6674 |
| (0.333, −0.333, −0.25) | 2.7326 | 2.7476 | 2.7642 | 6.4780 | 6.6168 | 6.6523 |
| (0.5, 0.5, 0.5) | 2.7502 | 2.7628 | 2.7640 | 6.5195 | 6.6322 | 6.6687 |
| (0.333, −0.167, 0) | 2.7343 | 2.7420 | 2.7634 | 6.5028 | 6.5977 | 6.6413 |
| (0.5, 0.333, 0.25) | 2.7132 | 2.7483 | 2.7632 | 6.5089 | 6.6194 | 6.6871 |

BoltzTraP2 returned 2.7938 eV for the valence band's top and 6.4239 eV for the conduction band's bottom. Their difference is a gap of 3.630 eV, against 3.640 eV in the run that relaxed the cell, which had rVV10 and other settings. A semilocal gap is too narrow, and a hybrid functional widens it by mixing in exact exchange. In separate runs in our DFT code, the dielectric-dependent hybrid of r²SCAN made this state's gap 2.031 eV wider than r²SCAN did, so for transport the two sides were moved that much further apart. That matters only for carriers that heat excites across it, and leaves the masses as they are.

A series can swing between its points, so 36 further k-points beside the edges were calculated and kept out of the fit:

| k | V1 calculated | V1 fitted | C1 calculated | C1 fitted |
| --- | --- | --- | --- | --- |
| (−0.012, −0.007, −0.493) | 2.7911 | 2.7911 | 6.4383 | 6.4383 |
| (−0.009, 0.019, 0.461) | 2.7907 | 2.7905 | 6.4378 | 6.4374 |
| (0.032, −0.047, 0.476) | 2.7907 | 2.7908 | 6.4402 | 6.4400 |
| (0.059, 0.038, 0.398) | 2.7865 | 2.7853 | 6.4411 | 6.4401 |
| (−0.012, 0.159, 0.257) | 2.7667 | 2.7667 | 6.4286 | 6.4284 |
| (−0.009, 0.185, 0.211) | 2.7677 | 2.7660 | 6.4314 | 6.4319 |
| (0.032, 0.12, 0.226) | 2.7678 | 2.7685 | 6.4385 | 6.4399 |
| (0.059, 0.205, 0.148) | 2.7772 | 2.7720 | 6.4512 | 6.4527 |
| (−0.012, 0.159, −0.493) | 2.7835 | 2.7834 | 6.4433 | 6.4434 |
| (−0.009, 0.185, 0.461) | 2.7786 | 2.7794 | 6.4392 | 6.4387 |
| (0.032, 0.12, 0.476) | 2.7845 | 2.7841 | 6.4399 | 6.4393 |
| (0.059, 0.205, 0.398) | 2.7747 | 2.7781 | 6.4430 | 6.4421 |
| (−0.012, 0.493, −0.493) | 2.7896 | 2.7896 | 6.4934 | 6.4933 |
| (−0.009, −0.481, 0.461) | 2.7892 | 2.7892 | 6.4935 | 6.4933 |
| (0.032, 0.453, 0.476) | 2.7895 | 2.7893 | 6.4903 | 6.4906 |
| (0.059, −0.462, 0.398) | 2.7851 | 2.7852 | 6.4951 | 6.4942 |
| (0.155, −0.007, −0.493) | 2.7910 | 2.7911 | 6.4513 | 6.4512 |
| (0.158, 0.019, 0.461) | 2.7887 | 2.7885 | 6.4538 | 6.4539 |
| (0.199, −0.047, 0.476) | 2.7904 | 2.7904 | 6.4597 | 6.4599 |
| (0.226, 0.038, 0.398) | 2.7822 | 2.7832 | 6.4690 | 6.4690 |
| (0.155, −0.341, −0.243) | 2.7755 | 2.7744 | 6.4441 | 6.4441 |
| (0.158, −0.315, −0.289) | 2.7693 | 2.7717 | 6.4406 | 6.4404 |
| (0.199, −0.38, −0.274) | 2.7768 | 2.7766 | 6.4586 | 6.4595 |
| (0.226, −0.295, −0.352) | 2.7677 | 2.7690 | 6.4534 | 6.4533 |
| (0.155, −0.174, −0.243) | 2.7700 | 2.7707 | 6.4332 | 6.4334 |
| (0.158, −0.148, −0.289) | 2.7764 | 2.7750 | 6.4354 | 6.4345 |
| (0.199, −0.214, −0.274) | 2.7691 | 2.7694 | 6.4393 | 6.4391 |
| (0.226, −0.129, −0.352) | 2.7830 | 2.7820 | 6.4518 | 6.4504 |
| (0.322, 0.326, −0.493) | 2.7930 | 2.7931 | 6.5050 | 6.5050 |
| (0.325, 0.352, 0.461) | 2.7905 | 2.7897 | 6.5068 | 6.5068 |
| (0.365, 0.286, 0.476) | 2.7929 | 2.7923 | 6.5038 | 6.5037 |
| (0.392, 0.371, 0.398) | 2.7772 | 2.7769 | 6.5119 | 6.5120 |
| (0.488, 0.159, −0.493) | 2.7920 | 2.7914 | 6.4978 | 6.4979 |
| (0.491, 0.185, 0.461) | 2.7922 | 2.7923 | 6.4986 | 6.4984 |
| (−0.468, 0.12, 0.476) | 2.7909 | 2.7888 | 6.4934 | 6.4934 |
| (−0.441, 0.205, 0.398) | 2.7846 | 2.7854 | 6.4942 | 6.4938 |

Over all the bands, weighted by how near each level is to its edge, the root mean square miss is 1.8 meV. The series overshoots the calculated edges by 6 meV at most.

### Valleys and band edges

A valley is a minimum of a band's distance from the gap. Minima with a barrier of under 15 meV between them count as one valley, which is placed at a point of symmetry if it holds one, and its depth is that of its lowest point. These lie within 0.3 eV of their edge. Copies are those that symmetry makes, less any that are joined in that way, and more copies or bands hold more carriers at the same energy.

| Carriers | k | Depth (eV) | Copies | Bands |
| --- | --- | --- | --- | --- |
| holes | (0, 0, 0.5) | 0.000 | 1 | 1 |
| holes | (0.5, 0, 0.5) | 0.022 | 1 | 2 |
| holes | (0.5, 0.5, 0.5) | 0.042 | 1 | 1 |
| holes | (0.5, 0, 0.5) | 0.059 | 1 | 1 |
| holes | (0.5, 0, 0) | 0.122 | 1 | 1 |
| holes | (0.438, −0.271, −0.472) | 0.152 | 2 | 1 |
| holes | (0, 0.5, 0) | 0.183 | 1 | 1 |
| holes | (0, 0.5, 0) | 0.201 | 1 | 2 |
| holes | (0.5, 0, 0) | 0.215 | 1 | 1 |
| holes | (0, 0.5, 0.5) | 0.234 | 1 | 1 |
| electrons | (0, 0, 0.5) | 0.000 | 1 | 1 |
| electrons | (0, 0, 0) | 0.145 | 1 | 1 |
| electrons | (0.5, 0.5, 0) | 0.281 | 1 | 1 |

The highest valence band is 0.03 eV wide among the calculated points, and the lowest conduction band 0.09 eV.

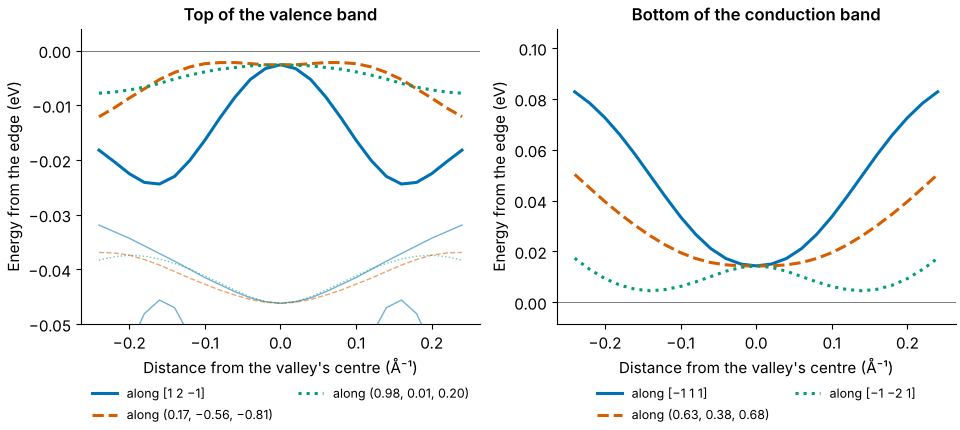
The interpolated bands of KRbTa3AuO9 (S45) near each edge, in r²SCAN, along the three principal axes of that side's conductivity. Thick lines are the band at the edge, and thin ones any of the next three that come into view. The two panels have their own scales.

The band at the holes' edge, in eV from that edge, through k = (0, 0, 0.5):

| Distance (Å⁻¹) | Along [1 2 −1] | Along (0.17, −0.56, −0.81) | Along (0.98, 0.01, 0.20) |
| --- | --- | --- | --- |
| −0.24 | −0.0182 | −0.0121 | −0.0078 |
| −0.22 | −0.0203 | −0.0105 | −0.0076 |
| −0.20 | −0.0225 | −0.0087 | −0.0072 |
| −0.18 | −0.0241 | −0.0070 | −0.0067 |
| −0.16 | −0.0244 | −0.0053 | −0.0060 |
| −0.14 | −0.0230 | −0.0040 | −0.0052 |
| −0.12 | −0.0201 | −0.0030 | −0.0045 |
| −0.10 | −0.0164 | −0.0024 | −0.0039 |
| −0.08 | −0.0123 | −0.0022 | −0.0034 |
| −0.06 | −0.0085 | −0.0022 | −0.0031 |
| −0.04 | −0.0053 | −0.0024 | −0.0028 |
| −0.02 | −0.0033 | −0.0026 | −0.0027 |
| 0.00 | −0.0026 | −0.0026 | −0.0026 |
| 0.02 | −0.0033 | −0.0026 | −0.0027 |
| 0.04 | −0.0053 | −0.0024 | −0.0028 |
| 0.06 | −0.0085 | −0.0022 | −0.0031 |
| 0.08 | −0.0123 | −0.0022 | −0.0034 |
| 0.10 | −0.0164 | −0.0024 | −0.0039 |
| 0.12 | −0.0201 | −0.0030 | −0.0045 |
| 0.14 | −0.0230 | −0.0040 | −0.0052 |
| 0.16 | −0.0244 | −0.0053 | −0.0060 |
| 0.18 | −0.0241 | −0.0070 | −0.0067 |
| 0.20 | −0.0225 | −0.0087 | −0.0072 |
| 0.22 | −0.0203 | −0.0105 | −0.0076 |
| 0.24 | −0.0182 | −0.0121 | −0.0078 |

Its rise is its mean move away from the gap at ±0.04 Å⁻¹, and a parabola has m/mₑ = 3.81 eV Å² × k² over that rise. These masses are the fitted series' at this one point, and the next section's average over all the warm carriers.

| Along | Rise (meV) | Mass (mₑ) |
| --- | --- | --- |
| [1 2 −1] | 2.70 | 2.3 |
| (0.17, −0.56, −0.81) | −0.20 | flat |
| (0.98, 0.01, 0.20) | 0.20 | flat |

The band at the electrons' edge, in eV from that edge, through k = (0, 0, 0.5):

| Distance (Å⁻¹) | Along [−1 1 1] | Along (0.63, 0.38, 0.68) | Along [−1 −2 1] |
| --- | --- | --- | --- |
| −0.24 | 0.0828 | 0.0503 | 0.0173 |
| −0.22 | 0.0783 | 0.0449 | 0.0129 |
| −0.20 | 0.0726 | 0.0396 | 0.0093 |
| −0.18 | 0.0658 | 0.0347 | 0.0067 |
| −0.16 | 0.0581 | 0.0302 | 0.0051 |
| −0.14 | 0.0498 | 0.0261 | 0.0045 |
| −0.12 | 0.0415 | 0.0225 | 0.0050 |
| −0.10 | 0.0336 | 0.0195 | 0.0062 |
| −0.08 | 0.0267 | 0.0172 | 0.0080 |
| −0.06 | 0.0211 | 0.0156 | 0.0101 |
| −0.04 | 0.0172 | 0.0147 | 0.0122 |
| −0.02 | 0.0150 | 0.0143 | 0.0137 |
| 0.00 | 0.0143 | 0.0143 | 0.0143 |
| 0.02 | 0.0150 | 0.0143 | 0.0137 |
| 0.04 | 0.0172 | 0.0147 | 0.0122 |
| 0.06 | 0.0211 | 0.0156 | 0.0101 |
| 0.08 | 0.0267 | 0.0172 | 0.0080 |
| 0.10 | 0.0336 | 0.0195 | 0.0062 |
| 0.12 | 0.0415 | 0.0225 | 0.0050 |
| 0.14 | 0.0498 | 0.0261 | 0.0045 |
| 0.16 | 0.0581 | 0.0302 | 0.0051 |
| 0.18 | 0.0658 | 0.0347 | 0.0067 |
| 0.20 | 0.0726 | 0.0396 | 0.0093 |
| 0.22 | 0.0783 | 0.0449 | 0.0129 |
| 0.24 | 0.0828 | 0.0503 | 0.0173 |

Its rises and masses are found in the same way. A rise that is smaller than the fit's miss gives only a rough mass.

| Along | Rise (meV) | Mass (mₑ) |
| --- | --- | --- |
| [−1 1 1] | 2.90 | 2.1 |
| (0.63, 0.38, 0.68) | 0.40 | 15 |
| [−1 −2 1] | −2.10 | bends towards the gap |

### Effective masses

The mass that counts for conduction averages over every valley and band that the carriers occupy. With one time τ between collisions, σ = ne²τ/m, so the calculated σ/τ and n give the tensor 1/m without any knowledge of τ.

For holes at 300 K, BoltzTraP2 returned these densities and conductivities, with σ/τ in 10¹⁶ S/(m s):

| Fermi level into the band (eV) | Holes per cm³ | xx | xy | xz | yy | yz | zz |
| --- | --- | --- | --- | --- | --- | --- | --- |
| −0.310 | 1.16×10¹⁶ | 0.0004 | 0.0001 | −0.0001 | 0.0017 | −0.0007 | 0.0011 |
| −0.290 | 2.51×10¹⁶ | 0.0008 | 0.0003 | −0.0003 | 0.0036 | −0.0016 | 0.0023 |
| −0.270 | 5.45×10¹⁶ | 0.0018 | 0.0006 | −0.0006 | 0.0079 | −0.0034 | 0.0051 |
| −0.250 | 1.18×10¹⁷ | 0.0040 | 0.0014 | −0.0014 | 0.0171 | −0.0074 | 0.0109 |
| −0.230 | 2.56×10¹⁷ | 0.0086 | 0.0029 | −0.0030 | 0.0370 | −0.0161 | 0.0237 |
| −0.210 | 5.55×10¹⁷ | 0.0187 | 0.0064 | −0.0065 | 0.0802 | −0.0348 | 0.0514 |
| −0.190 | 1.20×10¹⁸ | 0.0406 | 0.0138 | −0.0140 | 0.1738 | −0.0755 | 0.1115 |
| −0.170 | 2.60×10¹⁸ | 0.0880 | 0.0299 | −0.0303 | 0.3766 | −0.1635 | 0.2415 |
| −0.150 | 5.64×10¹⁸ | 0.1906 | 0.0647 | −0.0657 | 0.8154 | −0.3540 | 0.5229 |
| −0.130 | 1.22×10¹⁹ | 0.4125 | 0.1399 | −0.1421 | 1.7628 | −0.7652 | 1.1306 |
| −0.110 | 2.64×10¹⁹ | 0.8908 | 0.3018 | −0.3072 | 3.7994 | −1.6489 | 2.4379 |
| −0.090 | 5.67×10¹⁹ | 1.9156 | 0.6479 | −0.6618 | 8.1360 | −3.5289 | 5.2252 |

Between those rows, the 1.0×10¹⁷ holes per cm³ of a net doping of 10¹⁷ have this σ/τ, in the same unit:

```
    0.003380     0.001147    -0.001164
    0.001147     0.014468    -0.006282
   -0.001164    -0.006282     0.009276
```

Dividing by ne²/mₑ = 0.2818, also in that unit, gives 1/m in 1/mₑ:

```
    0.01199     0.00407    -0.00413
    0.00407     0.05134    -0.02229
   -0.00413    -0.02229     0.03292
```

Its principal masses are 15 along [1 2 −1], over 30 along (−0.17, 0.56, 0.81) and over 30 along (0.98, 0.01, 0.20). The conductivity mass of grains side by side is their harmonic mean, 31.2 mₑ, which says only that the band is flat and its carriers are localised. The Fermi level lies 0.254 eV from the edge, inside the gap, where one parabolic band of free electrons would hold 1.34×10¹⁵ per cm³. The density-of-states mass is therefore (1.00×10¹⁷/1.34×10¹⁵)^(2/3) = 17.7 mₑ.

With four different tenths of the k-points left out of the fit, though never the two at the edges, the conductivity mass is 32.20, 33.41, 32.65 and 33.05. Its largest change, 2.2 mₑ, is taken as the error from the sampling.

For electrons at 300 K, BoltzTraP2 returned these densities and conductivities, with σ/τ in 10¹⁶ S/(m s):

| Fermi level into the band (eV) | Electrons per cm³ | xx | xy | xz | yy | yz | zz |
| --- | --- | --- | --- | --- | --- | --- | --- |
| −0.260 | 1.15×10¹⁶ | 0.0072 | −0.0012 | −0.0021 | 0.0033 | 0.0016 | 0.0053 |
| −0.240 | 2.49×10¹⁶ | 0.0157 | −0.0026 | −0.0046 | 0.0072 | 0.0034 | 0.0114 |
| −0.220 | 5.39×10¹⁶ | 0.0340 | −0.0057 | −0.0100 | 0.0157 | 0.0075 | 0.0248 |
| −0.200 | 1.17×10¹⁷ | 0.0737 | −0.0123 | −0.0217 | 0.0340 | 0.0162 | 0.0537 |
| −0.180 | 2.53×10¹⁷ | 0.1597 | −0.0266 | −0.0471 | 0.0736 | 0.0350 | 0.1164 |
| −0.160 | 5.49×10¹⁷ | 0.3460 | −0.0576 | −0.1021 | 0.1594 | 0.0759 | 0.2521 |
| −0.140 | 1.19×10¹⁸ | 0.7491 | −0.1246 | −0.2210 | 0.3450 | 0.1644 | 0.5458 |
| −0.120 | 2.57×10¹⁸ | 1.6195 | −0.2696 | −0.4777 | 0.7456 | 0.3554 | 1.1799 |
| −0.100 | 5.56×10¹⁸ | 3.4902 | −0.5817 | −1.0292 | 1.6059 | 0.7663 | 2.5424 |
| −0.080 | 1.20×10¹⁹ | 7.4726 | −1.2482 | −2.2023 | 3.4335 | 1.6419 | 5.4416 |
| −0.060 | 2.56×10¹⁹ | 15.7803 | −2.6486 | −4.6441 | 7.2298 | 3.4730 | 11.4832 |
| −0.040 | 5.38×10¹⁹ | 32.4137 | −5.4931 | −9.5094 | 14.7623 | 7.1546 | 23.5506 |

Between those rows, the 1.0×10¹⁷ electrons per cm³ of a net doping of 10¹⁷ have this σ/τ, in the same unit:

```
    0.063031    -0.010484    -0.018597
   -0.010484     0.029035     0.013828
   -0.018597     0.013828     0.045927
```

Dividing by ne²/mₑ = 0.2818, also in that unit, gives 1/m in 1/mₑ:

```
    0.22368    -0.03720    -0.06600
   -0.03720     0.10304     0.04907
   -0.06600     0.04907     0.16298
```

Its principal masses are 3.5 along [1 −1 −1], 7.7 along (0.63, 0.38, 0.68) and 13 along [1 2 −1]. The conductivity mass of grains side by side is their harmonic mean, 6.13 mₑ. The Fermi level lies 0.204 eV from the edge, inside the gap, where one parabolic band of free electrons would hold 9.37×10¹⁵ per cm³. The density-of-states mass is therefore (1.00×10¹⁷/9.37×10¹⁵)^(2/3) = 4.85 mₑ.

With four different tenths of the k-points left out of the fit, though never the two at the edges, the conductivity mass is 6.156, 6.120, 6.088 and 6.280. Its largest change, 0.15 mₑ, is taken as the error from the sampling. BoltzTraP2's four fits and sums, for both carriers, took 19 s on 4 CPUs (AMD EPYC).

Hotter carriers reach further from the edge, where a band is no longer a parabola and other valleys begin:

| Carriers | T (K) | Lightest | Middle | Heaviest | Conductivity mass | Density-of-states mass |
| --- | --- | --- | --- | --- | --- | --- |
| holes | 300 | 15.0 | over 30 | over 30 | over 30 | 17.7 |
| holes | 600 | 23.2 | over 30 | over 30 | over 30 | 13.9 |
| holes | 900 | over 30 | over 30 | over 30 | over 30 | 11.9 |
| electrons | 300 | 3.51 | 7.72 | 13.2 | 6.13 | 4.85 |
| electrons | 600 | 7.31 | 15.8 | over 30 | 13.0 | 4.98 |
| electrons | 900 | 11.0 | 22.8 | over 30 | 19.2 | 4.77 |

### The undoped crystal

A band holds carriers as N = 2(m kT/2πħ²)^(3/2) levels at its edge would, with m the density-of-states mass above. Heat then excites nᵢ = √(N_c N_v) exp(−E_g/2kT) of each kind. The gap is 3.630 + 2.031 = 5.661 eV, with the correction from the dielectric-dependent hybrid of r²SCAN, and is kept at its value for atoms at rest. Hybrids differ in how much exact exchange they mix in, and so in the gap. In the calculation of this polymorph's optics, HSE06 widens it by 4.604 − 3.640 = 0.964 eV. That would multiply nᵢ at 300 K by exp((2.031 − 0.964) eV/2kT), which is about 9.2×10⁸, and shows how uncertain nᵢ is.

| T (K) | N_c (per cm³) | N_v (per cm³) | E_g/2kT | nᵢ (per cm³) | Fermi level above the valence top (eV) |
| --- | --- | --- | --- | --- | --- |
| 300 | 2.68×10²⁰ | 1.87×10²¹ | 109.49 | 1.99×10⁻²⁷ | 2.856 |
| 600 | 7.90×10²⁰ | 3.69×10²¹ | 54.75 | 0.00286 | 2.870 |
| 900 | 1.36×10²¹ | 5.38×10²¹ | 36.50 | 3.82×10⁵ | 2.884 |

### Limits

A mass's error bar is its largest change when a tenth of the k-points is left out of the fit. That covers the sampling alone, and not the functional or the model. Spin–orbit coupling is left out of S45, though heavy elements make up much of a band edge in the run that relaxed the cell, so that side's mass is uncertain. No Boltzmann mobility is given for holes. The holes' conductivity mass is over 3 electron masses, so they would go only about an atomic spacing between collisions, and band transport doesn't describe them. No Boltzmann mobility is given for electrons. The electrons' conductivity mass is over 3 electron masses, so they would go only about an atomic spacing between collisions, and band transport doesn't describe them. Whether the crystal can be doped is a question for its defects.

## Thermoelectric transport in KRbTa3AuO9 (S45)

The bands are VASP's, in r²SCAN, with a Hubbard U where the polymorph has one.

The values are those of state S45, which stands for the polymorph. The bands, and any rates of scattering, are those of the calculation of the carriers.

### From the bands alone

The Seebeck coefficient S is the mean entropy that a carrier takes with it, over its charge. It depends on how the time between collisions changes with energy, and not on its size, so with few carriers, all of one kind, the bands nearly settle it. Rigid bands are filled to each doping. Two simple models show how much it hangs on the scattering: one time for all carriers, and a rate in proportion to the density of states, as sound waves give. σ/τ is the conductivity for each second of that one time. A mean S is tr(σS)/tr σ, in which each direction counts by its conductivity, so off-diagonal terms can put it outside the three entries shown. The second model's rate can turn the sign of S, which is that model's doing and no prediction. Where heat excites about as many carriers as the doping gives, electrons and holes cancel in S, which then hangs on the gap and on the ratio of their times.

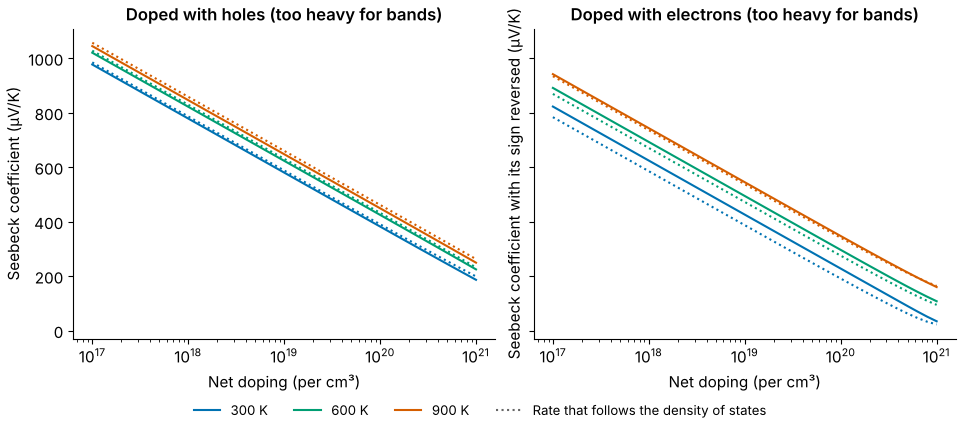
The Seebeck coefficient of KRbTa3AuO9 (S45) from its bands alone, for grains side by side. Solid lines give every carrier the same time between collisions, and dotted ones a rate of scattering in proportion to the density of states. Where the carriers are too heavy for bands, the values are only formal.

With holes, which are too heavy for band transport, so that these are formal values, BoltzTraP2's sums give the following, with S in μV/K:

| T (K) | Net doping per cm³ | Fermi level into the band (eV) | S xx | S yy | S zz | Mean S | Mean S in the second model | σ/τ (S/(m s)) |
| --- | --- | --- | --- | --- | --- | --- | --- | --- |
| 300 | 10¹⁷ | −0.254 | +1007 | +974 | +977 | +977 | +985 | 9.04×10¹³ |
| 300 | 3×10¹⁷ | −0.226 | +912 | +880 | +883 | +882 | +890 | 2.71×10¹⁴ |
| 300 | 10¹⁸ | −0.195 | +808 | +776 | +779 | +778 | +786 | 9.04×10¹⁴ |
| 300 | 3×10¹⁸ | −0.166 | +713 | +681 | +684 | +684 | +692 | 2.71×10¹⁵ |
| 300 | 10¹⁹ | −0.135 | +610 | +578 | +580 | +580 | +588 | 9.03×10¹⁵ |
| 300 | 3×10¹⁹ | −0.107 | +515 | +483 | +486 | +485 | +493 | 2.70×10¹⁶ |
| 300 | 10²⁰ | −0.075 | +411 | +380 | +382 | +382 | +390 | 8.92×10¹⁶ |
| 300 | 3×10²⁰ | −0.045 | +315 | +286 | +287 | +288 | +297 | 2.61×10¹⁷ |
| 300 | 10²¹ | −0.010 | +209 | +186 | +183 | +186 | +199 | 8.02×10¹⁷ |
| 600 | 10¹⁷ | −0.544 | +1038 | +1022 | +1024 | +1020 | +1028 | 6.12×10¹³ |
| 600 | 3×10¹⁷ | −0.487 | +943 | +928 | +929 | +926 | +933 | 1.84×10¹⁴ |
| 600 | 10¹⁸ | −0.425 | +840 | +824 | +825 | +822 | +829 | 6.12×10¹⁴ |
| 600 | 3×10¹⁸ | −0.368 | +745 | +729 | +731 | +727 | +735 | 1.84×10¹⁵ |
| 600 | 10¹⁹ | −0.306 | +641 | +626 | +627 | +623 | +631 | 6.12×10¹⁵ |
| 600 | 3×10¹⁹ | −0.249 | +547 | +531 | +532 | +529 | +536 | 1.83×10¹⁶ |
| 600 | 10²⁰ | −0.186 | +443 | +427 | +429 | +425 | +432 | 6.08×10¹⁶ |
| 600 | 3×10²⁰ | −0.128 | +347 | +332 | +334 | +330 | +337 | 1.80×10¹⁷ |
| 600 | 10²¹ | −0.060 | +242 | +227 | +229 | +225 | +232 | 5.73×10¹⁷ |
| 900 | 10¹⁷ | −0.845 | +1061 | +1046 | +1058 | +1044 | +1057 | 4.69×10¹³ |
| 900 | 3×10¹⁷ | −0.760 | +966 | +951 | +963 | +950 | +962 | 1.41×10¹⁴ |
| 900 | 10¹⁸ | −0.666 | +862 | +847 | +859 | +846 | +858 | 4.69×10¹⁴ |
| 900 | 3×10¹⁸ | −0.581 | +768 | +753 | +764 | +751 | +764 | 1.41×10¹⁵ |
| 900 | 10¹⁹ | −0.488 | +664 | +649 | +661 | +648 | +660 | 4.68×10¹⁵ |
| 900 | 3×10¹⁹ | −0.402 | +569 | +554 | +566 | +553 | +565 | 1.40×10¹⁶ |
| 900 | 10²⁰ | −0.308 | +465 | +450 | +462 | +449 | +461 | 4.66×10¹⁶ |
| 900 | 3×10²⁰ | −0.222 | +370 | +355 | +368 | +354 | +367 | 1.38×10¹⁷ |
| 900 | 10²¹ | −0.123 | +265 | +250 | +264 | +249 | +262 | 4.44×10¹⁷ |

With four different tenths of the k-points left out of the fit, the mean S at 300 K and 10¹⁹ holes per cm³ is +579.6, +582.1, +580.8 and +580.0.

With electrons, which are too heavy for band transport, so that these are formal values, BoltzTraP2's sums give the following, with S in μV/K:

| T (K) | Net doping per cm³ | Fermi level into the band (eV) | S xx | S yy | S zz | Mean S | Mean S in the second model | σ/τ (S/(m s)) |
| --- | --- | --- | --- | --- | --- | --- | --- | --- |
| 300 | 10¹⁷ | −0.204 | −830 | −808 | −820 | −822 | −783 | 4.60×10¹⁴ |
| 300 | 3×10¹⁷ | −0.176 | −735 | −714 | −725 | −728 | −689 | 1.38×10¹⁵ |
| 300 | 10¹⁸ | −0.144 | −631 | −610 | −622 | −624 | −585 | 4.60×10¹⁵ |
| 300 | 3×10¹⁸ | −0.116 | −537 | −515 | −527 | −529 | −490 | 1.38×10¹⁶ |
| 300 | 10¹⁹ | −0.085 | −433 | −412 | −423 | −426 | −387 | 4.56×10¹⁶ |
| 300 | 3×10¹⁹ | −0.056 | −339 | −317 | −329 | −331 | −293 | 1.34×10¹⁷ |
| 300 | 10²⁰ | −0.023 | −236 | −213 | −225 | −228 | −191 | 4.20×10¹⁷ |
| 300 | 3×10²⁰ | +0.011 | −143 | −117 | −129 | −133 | −101 | 1.06×10¹⁸ |
| 300 | 10²¹ | +0.060 | −53 | −7 | −21 | −34 | −22 | 1.95×10¹⁸ |
| 600 | 10¹⁷ | −0.464 | −908 | −877 | −880 | −891 | −869 | 2.17×10¹⁴ |
| 600 | 3×10¹⁷ | −0.407 | −813 | −782 | −785 | −796 | −774 | 6.52×10¹⁴ |
| 600 | 10¹⁸ | −0.345 | −709 | −678 | −682 | −692 | −670 | 2.17×10¹⁵ |
| 600 | 3×10¹⁸ | −0.288 | −615 | −584 | −587 | −598 | −576 | 6.51×10¹⁵ |
| 600 | 10¹⁹ | −0.226 | −511 | −480 | −483 | −494 | −472 | 2.16×10¹⁶ |
| 600 | 3×10¹⁹ | −0.168 | −417 | −385 | −388 | −400 | −378 | 6.43×10¹⁶ |
| 600 | 10²⁰ | −0.105 | −314 | −282 | −285 | −296 | −275 | 2.07×10¹⁷ |
| 600 | 3×10²⁰ | −0.043 | −222 | −189 | −190 | −203 | −184 | 5.66×10¹⁷ |
| 600 | 10²¹ | +0.035 | −129 | −97 | −90 | −108 | −94 | 1.40×10¹⁸ |
| 900 | 10¹⁷ | −0.738 | −951 | −963 | −932 | −941 | −934 | 1.47×10¹⁴ |
| 900 | 3×10¹⁷ | −0.653 | −856 | −869 | −837 | −847 | −839 | 4.40×10¹⁴ |
| 900 | 10¹⁸ | −0.560 | −753 | −765 | −733 | −743 | −736 | 1.47×10¹⁵ |
| 900 | 3×10¹⁸ | −0.474 | −658 | −670 | −639 | −648 | −641 | 4.39×10¹⁵ |
| 900 | 10¹⁹ | −0.381 | −554 | −567 | −535 | −545 | −537 | 1.46×10¹⁶ |
| 900 | 3×10¹⁹ | −0.295 | −460 | −473 | −440 | −450 | −443 | 4.36×10¹⁶ |
| 900 | 10²⁰ | −0.200 | −356 | −371 | −337 | −347 | −341 | 1.42×10¹⁷ |
| 900 | 3×10²⁰ | −0.111 | −263 | −283 | −245 | −255 | −250 | 4.05×10¹⁷ |
| 900 | 10²¹ | −0.001 | −164 | −206 | −151 | −160 | −164 | 1.13×10¹⁸ |

With four different tenths of the k-points left out of the fit, the mean S at 300 K and 10¹⁹ electrons per cm³ is −426.1, −425.7, −424.5 and −423.8.

### Limits

The error bar on a Seebeck coefficient from the bands alone is its largest change when a tenth of the k-points is left out of the fit. That covers the sampling alone, and not the functional or the model. Spin–orbit coupling is left out of S45, though heavy elements make up much of a band edge in the run that relaxed the cell, so that side's mass is uncertain. No power factor is given for holes. The holes' conductivity mass is over 3 electron masses, so they would go only about an atomic spacing between collisions, and band transport doesn't describe them. No power factor is given for electrons. The electrons' conductivity mass is over 3 electron masses, so they would go only about an atomic spacing between collisions, and band transport doesn't describe them. The holes are so heavy that they may hop, and the Seebeck coefficient of a band then doesn't apply. The electrons are so heavy that they may hop, and the Seebeck coefficient of a band then doesn't apply. The bands are taken as rigid, and as they are at 0 K. Whether the crystal can be doped so far, or survives these temperatures, isn't decided here.
